# Simulated properties of PoGeO3, polymorph S2

The nominal charges in PoGeO3 are Po +2, Ge +4 and O -2. A structure search gave the polymorphs and their orderings their names. PET-MAD and PET-OMat are open learned potentials, and are named wherever they're used. These logs supplement a report on the compound, whose other calculations supply the inputs that aren't derived here.

S2, an ordered state, as relaxed in r²SCAN+rVV10 with no U, in fractional coordinates:
P-1; a 5.119, b 8.767, c 11.660, α 82.2, β 85.8, γ 82.2
Po 2i 0.458 0.244 0.064
Po 2i 0.007 0.162 0.950
Po 2i 0.451 0.959 0.345
Ge 2i 0.899 0.228 0.393
Ge 2i 0.395 0.474 0.760
Ge 2i 0.943 0.336 0.639
O 2i 0.271 0.345 0.675
O 2i 0.753 0.333 0.270
O 2i 0.653 0.569 0.093
O 2i 0.908 0.368 0.488
O 2i 0.733 0.470 0.712
O 2i 0.715 0.080 0.451
O 2i 0.891 0.143 0.686
O 2i 0.222 0.166 0.343
O 2i 0.538 0.024 0.175
Po has 2 to 5 O at 2.02–3.63 Å (uncounted ones from 2.46); Ge has 4 O at 1.72–1.80 Å.
By those neighbours, the Po polyhedra share corners and edges with one another and form chains; the Ge polyhedra share corners with one another and form chains. All the bonds between cations and anions together form a three-dimensional network.

A calculation below may use another cell or other axes, or relax the structure again.

## Thermal expansion and heat capacity of polymorph S2

The potential here is PET-MAD (pet-mad-s v1.6.0), an open one that learned r²SCAN and covers these elements. It has no spin–orbit coupling, and no bar covers that. Po is given a mass of 208.98, and the heat and damage of radioactive decay are left out.

A harmonic crystal doesn't expand. A real one does because its frequencies change with strain, so that straining it can lower the phonons' free energy at the cost of some elastic energy. Two routes are taken. The first expands to first order about the static structure, which gives every direction. The second finds the least of the free energy over several volumes, which also gives the bulk modulus against temperature, but it keeps the static shape of the cell at each volume. Neither includes the change of frequency that the phonons' own amplitudes bring.

### Polymorph S2

The structure (P-1, 30 atoms) was taken from DFT and relaxed again in PET-MAD, since phonons need a structure at rest in the forces that are used. Its volume went from 17.094 to 16.714 Å³ per atom, a change of −2.2%, and the furthest that an atom moved within the cell was 0.263 Å. The conventional cell is then a = 4.888, b = 9.012 and c = 11.621 Å, with α = 82.1°, β = 85.1° and γ = 82.4°.

The force constants come from moving each of the 30 atoms of the primitive cell by ±0.02 Å along three axes, in a supercell of 360 atoms whose shortest repeat is 18.2 Å. On a mesh of 14×8×6 wave vectors, which avoids Γ, the frequencies reach 27.38 THz and average 9.98 THz. The lowest is 0.12 THz, so none is imaginary.

The mesh's modes are spread as follows, per atom of the crystal. Each mode is divided among the elements by their shares of its kinetic energy.

| Frequency (THz) | All | O | Ge | Po |
| --- | --- | --- | --- | --- |
| 0.00 to 0.91 | 0.0622 | 0.0074 | 0.0058 | 0.0490 |
| 0.91 to 1.83 | 0.2246 | 0.0374 | 0.0273 | 0.1599 |
| 1.83 to 2.74 | 0.2165 | 0.0665 | 0.0477 | 0.1022 |
| 2.74 to 3.65 | 0.2621 | 0.0734 | 0.0550 | 0.1338 |
| 3.65 to 4.56 | 0.2210 | 0.0928 | 0.0500 | 0.0783 |
| 4.56 to 5.48 | 0.2092 | 0.1108 | 0.0619 | 0.0365 |
| 5.48 to 6.39 | 0.1375 | 0.0911 | 0.0331 | 0.0133 |
| 6.39 to 7.30 | 0.1293 | 0.0906 | 0.0327 | 0.0060 |
| 7.30 to 8.21 | 0.1645 | 0.1138 | 0.0464 | 0.0043 |
| 8.21 to 9.13 | 0.1288 | 0.0928 | 0.0337 | 0.0022 |
| 9.13 to 10.04 | 0.1443 | 0.1003 | 0.0414 | 0.0026 |
| 10.04 to 10.95 | 0.0968 | 0.0812 | 0.0131 | 0.0025 |
| 10.95 to 11.86 | 0.0088 | 0.0077 | 0.0008 | 0.0003 |
| 11.86 to 12.78 | 0.0896 | 0.0760 | 0.0096 | 0.0041 |
| 12.78 to 13.69 | 0.0381 | 0.0290 | 0.0068 | 0.0023 |
| 13.69 to 14.60 | 0.0883 | 0.0683 | 0.0197 | 0.0002 |
| 14.60 to 15.52 | 0.0748 | 0.0570 | 0.0170 | 0.0008 |
| 15.52 to 16.43 | 0.0783 | 0.0607 | 0.0169 | 0.0007 |
| 16.43 to 17.34 | 0.0920 | 0.0654 | 0.0264 | 0.0002 |
| 20.08 to 20.99 | 0.0431 | 0.0371 | 0.0060 | 0.0000 |
| 20.99 to 21.90 | 0.0569 | 0.0490 | 0.0079 | 0.0000 |
| 21.90 to 22.82 | 0.0274 | 0.0240 | 0.0034 | 0.0000 |
| 22.82 to 23.73 | 0.0956 | 0.0845 | 0.0111 | 0.0001 |
| 23.73 to 24.64 | 0.0872 | 0.0770 | 0.0100 | 0.0002 |
| 24.64 to 25.56 | 0.0564 | 0.0505 | 0.0058 | 0.0001 |
| 25.56 to 26.47 | 0.0820 | 0.0758 | 0.0062 | 0.0001 |
| 26.47 to 27.38 | 0.0846 | 0.0799 | 0.0046 | 0.0001 |

#### Heat capacity and entropy

With x = hν/kT, a mode adds k·x²eˣ/(eˣ − 1)² to the heat capacity, k[x/(eˣ − 1) − ln(1 − e⁻ˣ)] to the entropy, and hν/2 + kT ln(1 − e⁻ˣ) to the free energy. These are averaged over the mesh, and given per atom. The mean square frequency is 161.80 THz², which corresponds to a Debye temperature of (h/k)·√(5⟨ν²⟩/3) = 788 K.

| T (K) | Free energy (meV) | Energy (meV) | Entropy (k) | Cv (k) | Cv (J/(g K)) |
| --- | --- | --- | --- | --- | --- |
| 0 | 61.91 | 61.91 | 0.0000 | 0.0000 | 0.0000 |
| 30 | 61.74 | 62.25 | 0.1942 | 0.3516 | 0.0443 |
| 40 | 61.52 | 62.62 | 0.3179 | 0.5157 | 0.0650 |
| 50 | 61.19 | 63.13 | 0.4499 | 0.6709 | 0.0846 |
| 75 | 59.86 | 64.95 | 0.7881 | 1.0080 | 0.1271 |
| 100 | 57.81 | 67.43 | 1.1166 | 1.2788 | 0.1613 |
| 125 | 55.06 | 70.43 | 1.4263 | 1.4983 | 0.1890 |
| 150 | 51.67 | 73.86 | 1.7160 | 1.6799 | 0.2119 |
| 200 | 43.13 | 81.74 | 2.2405 | 1.9655 | 0.2479 |
| 250 | 32.46 | 90.69 | 2.7032 | 2.1793 | 0.2749 |
| 300 | 19.90 | 100.45 | 3.1155 | 2.3415 | 0.2953 |
| 350 | 5.67 | 110.81 | 3.4862 | 2.4653 | 0.3109 |
| 400 | −10.09 | 121.65 | 3.8218 | 2.5603 | 0.3229 |
| 450 | −27.22 | 132.85 | 4.1278 | 2.6339 | 0.3322 |
| 500 | −45.62 | 144.32 | 4.4084 | 2.6915 | 0.3395 |
| 600 | −85.81 | 167.90 | 4.9070 | 2.7739 | 0.3499 |
| 700 | −130.00 | 192.05 | 5.3389 | 2.8281 | 0.3567 |
| 800 | −177.68 | 216.59 | 5.7192 | 2.8654 | 0.3614 |
| 900 | −228.45 | 241.40 | 6.0583 | 2.8919 | 0.3647 |
| 1000 | −282.00 | 266.41 | 6.3640 | 2.9114 | 0.3672 |

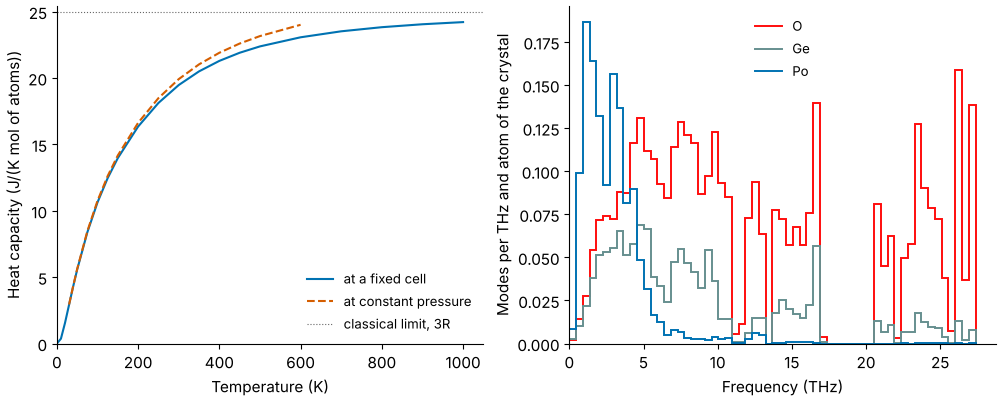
The lattice's heat capacity in S2 (left), and the density of the phonons from which it comes, divided among the elements by their shares of each mode's kinetic energy (right). The curve at constant pressure ends before the strain from warming passes 1.7% in the mean or 3% in one direction.

#### Stiffness

The cell was strained by ±0.6% in each of the six Voigt directions, with shears as engineering strains, and its atoms were relaxed each time. x, y and z are the Cartesian axes in which the conventional cell's unit vectors are a = (1.000, 0.000, 0.000), b = (0.133, 0.991, 0.000), c = (0.085, 0.128, 0.988). Stresses are in GPa, and positive in tension.

| Strain | xx | yy | zz | yz | xz | xy | Energy (meV/atom) | Largest shift (Å) |
| --- | --- | --- | --- | --- | --- | --- | --- | --- |
| +xx | 0.327 | 0.189 | 0.169 | −0.007 | −0.017 | −0.003 | 0.102 | 0.032 |
| −xx | −0.311 | −0.205 | −0.183 | 0.008 | 0.021 | 0.002 | 0.099 | 0.032 |
| +yy | 0.197 | 0.366 | 0.101 | 0.019 | 0.007 | −0.032 | 0.115 | 0.031 |
| −yy | −0.197 | −0.388 | −0.112 | −0.014 | −0.004 | 0.028 | 0.120 | 0.029 |
| +zz | 0.174 | 0.104 | 0.552 | −0.086 | 0.010 | 0.019 | 0.174 | 0.027 |
| −zz | −0.179 | −0.108 | −0.574 | 0.083 | −0.016 | −0.025 | 0.179 | 0.027 |
| +yz | −0.008 | 0.015 | −0.086 | 0.159 | 0.004 | 0.014 | 0.050 | 0.017 |
| −yz | 0.008 | −0.019 | 0.083 | −0.154 | −0.002 | −0.015 | 0.048 | 0.017 |
| +xz | −0.017 | 0.002 | 0.008 | 0.004 | 0.137 | 0.021 | 0.043 | 0.015 |
| −xz | 0.022 | −0.010 | −0.018 | −0.003 | −0.125 | −0.017 | 0.039 | 0.017 |
| +xy | −0.003 | −0.031 | 0.020 | 0.015 | 0.020 | 0.222 | 0.070 | 0.015 |
| −xy | 0.002 | 0.028 | −0.023 | −0.013 | −0.018 | −0.223 | 0.070 | 0.014 |

Each column of the stiffness is the difference between two such stresses over 0.012. So C₁₁ = (0.327 − (−0.311))/0.012 = 53.2 GPa. Making the matrix symmetric and giving it the relaxed structure's symmetry changes no entry by more than 0.1 GPa.

| C (GPa) | xx | yy | zz | yz | xz | xy |
| --- | --- | --- | --- | --- | --- | --- |
| xx | 53.2 | 32.8 | 29.4 | −1.3 | −3.2 | −0.4 |
| yy | 32.8 | 62.9 | 17.7 | 2.8 | 1.0 | −4.9 |
| zz | 29.4 | 17.7 | 93.8 | −14.0 | 2.2 | 3.6 |
| yz | −1.3 | 2.8 | −14.0 | 26.1 | 0.5 | 2.4 |
| xz | −3.2 | 1.0 | 2.2 | 0.5 | 21.9 | 3.2 |
| xy | −0.4 | −4.9 | 3.6 | 2.4 | 3.2 | 37.0 |

Its least eigenvalue is 18.1 GPa, so it resists every strain. Its inverse is the compliance S, and one over the sum of S's upper left nine entries is the static bulk modulus under even pressure, 39.9 GPa.

#### Grüneisen parameters

The force constants were calculated again in each of the twelve strained cells. A mode with eigenvector e and angular frequency ω then has γᵢ = −⟨e|∂D/∂εᵢ|e⟩/(2ω²) = −∂ln ω/∂εᵢ, where D is the dynamical matrix, and its volume parameter is the mean of γ along x, y and z. The optical modes at Γ are these. Modes within 0.005 THz share their mean. No separate long-range electric term is added to the phonons, so the splitting of longitudinal from transverse optical modes is missing at Γ and rough near it.

| Mode | THz | Mostly | γ xx | γ yy | γ zz | γ volume |
| --- | --- | --- | --- | --- | --- | --- |
| 4 | 0.96 | Po 66% | −0.28 | 1.49 | 10.92 | 4.04 |
| 5 | 1.00 | Po 94% | −0.63 | 1.75 | 4.84 | 1.98 |
| 6 | 1.12 | Po 69% | 2.07 | 0.48 | 2.54 | 1.70 |
| 7 | 1.23 | Po 38% | −2.89 | 5.97 | 3.09 | 2.06 |
| 8 | 1.32 | Po 95% | 0.46 | 0.05 | 4.54 | 1.68 |
| 9 | 1.66 | O 64% | 3.89 | −2.78 | −0.44 | 0.22 |
| 10 | 1.68 | Po 70% | 0.83 | −0.33 | 2.20 | 0.90 |
| 11 | 1.91 | Po 94% | 0.99 | −0.23 | 1.70 | 0.82 |
| 12 | 2.02 | Po 43% | 0.28 | −1.99 | 0.70 | −0.34 |
| 13 | 2.23 | Po 49% | 0.94 | 1.44 | 1.89 | 1.42 |
| 14 | 2.38 | Po 47% | 0.38 | 0.15 | 4.26 | 1.60 |
| 15 | 2.84 | Po 44% | 1.43 | 0.30 | 2.67 | 1.47 |
| 16 | 2.85 | Po 59% | 1.43 | 0.30 | 2.67 | 1.47 |
| 17 | 2.98 | O 44% | −0.58 | −1.40 | 0.05 | −0.65 |
| 18 | 3.09 | Po 58% | −0.30 | −1.79 | 2.10 | 0.00 |
| 19 | 3.13 | Po 73% | 1.35 | 0.47 | 0.98 | 0.94 |
| 20 | 3.20 | O 39% | 0.99 | 2.02 | 0.76 | 1.26 |
| 21 | 3.24 | O 43% | 0.40 | 1.93 | 1.38 | 1.24 |
| 22 | 3.40 | Po 59% | 1.82 | 0.34 | 0.52 | 0.89 |
| 23 | 3.69 | Po 84% | 2.05 | 0.89 | 1.29 | 1.41 |
| 24 | 3.71 | Po 34% | 0.92 | 1.02 | 0.51 | 0.82 |
| 25 | 3.81 | O 67% | 0.72 | 0.73 | 0.71 | 0.72 |
| 26 | 4.09 | O 69% | 0.99 | 1.15 | 1.14 | 1.09 |
| 27 | 4.27 | Po 83% | 0.65 | 0.61 | 0.83 | 0.69 |
| 28 | 4.30 | O 67% | −0.24 | −0.78 | 0.04 | −0.33 |
| 29 | 4.43 | Po 56% | 0.95 | −0.27 | 0.51 | 0.40 |
| 30 | 4.48 | O 46% | 1.06 | 1.79 | 0.84 | 1.23 |
| 31 | 4.62 | O 56% | 0.16 | 0.15 | 0.44 | 0.25 |
| 32 | 4.73 | O 65% | 0.70 | 0.59 | 1.44 | 0.91 |
| 33 | 4.89 | O 46% | 1.07 | 1.74 | 1.53 | 1.45 |
| 34 | 4.95 | O 50% | 0.49 | 0.36 | 0.65 | 0.50 |
| 35 | 4.99 | O 54% | 0.96 | 0.52 | 1.15 | 0.88 |
| 36 | 5.18 | O 64% | 0.52 | 0.78 | 0.58 | 0.63 |
| 37 | 5.55 | O 55% | −0.04 | −0.06 | 0.04 | −0.02 |
| 38 | 5.87 | O 69% | −0.15 | 0.65 | 0.57 | 0.35 |
| 39 | 6.00 | O 59% | 0.37 | 0.28 | 0.48 | 0.37 |
| 40 | 6.13 | O 71% | 0.47 | 0.72 | 1.07 | 0.75 |
| 41 | 6.60 | O 76% | −0.14 | −0.02 | 0.28 | 0.04 |
| 42 | 6.78 | O 76% | −0.39 | −0.36 | 0.49 | −0.09 |
| 43 | 7.19 | O 89% | −0.69 | −0.37 | −0.08 | −0.38 |
| 44 | 7.22 | O 54% | 0.47 | 0.48 | 0.47 | 0.47 |
| 45 | 7.42 | O 51% | 0.57 | 0.19 | 0.30 | 0.35 |
| 46 | 7.48 | O 76% | −0.01 | 0.10 | 0.51 | 0.20 |
| 47 | 8.01 | O 72% | 0.38 | −0.12 | 0.06 | 0.11 |
| 48 | 8.12 | O 74% | 0.34 | −0.39 | 0.95 | 0.30 |
| 49 | 8.31 | O 76% | 0.13 | −0.08 | 0.56 | 0.20 |
| 50 | 8.56 | O 69% | 0.46 | 0.58 | 0.55 | 0.53 |
| 51 | 8.66 | O 72% | 0.38 | 0.38 | 0.62 | 0.46 |
| 52 | 8.68 | O 72% | 0.41 | 0.44 | 0.59 | 0.48 |
| 53 | 9.29 | O 60% | 0.04 | 0.07 | 0.09 | 0.07 |
| 54 | 9.33 | O 51% | 0.16 | −0.04 | 0.20 | 0.11 |
| 55 | 9.46 | O 53% | 0.19 | −0.26 | 0.57 | 0.16 |
| 56 | 9.70 | O 58% | 0.38 | −0.07 | 0.70 | 0.34 |
| 57 | 9.99 | O 90% | 0.84 | 1.01 | 0.64 | 0.83 |
| 58 | 10.34 | O 88% | 0.76 | 1.06 | 0.85 | 0.89 |
| 59 | 10.38 | O 82% | 0.90 | 0.62 | 0.76 | 0.76 |
| 60 | 10.82 | O 80% | 0.54 | 0.38 | 1.53 | 0.82 |
| 61 | 11.85 | O 91% | −0.34 | 0.76 | 0.52 | 0.31 |
| 62 | 11.94 | O 90% | −0.22 | 0.66 | 0.71 | 0.38 |
| 63 | 12.62 | O 77% | 0.59 | 1.45 | 0.05 | 0.70 |
| 64 | 12.64 | O 76% | 0.55 | 1.53 | 0.16 | 0.75 |
| 65 | 13.74 | O 83% | 1.06 | 0.62 | 0.28 | 0.65 |
| 66 | 13.75 | O 81% | 1.06 | 0.63 | 0.28 | 0.66 |
| 67 | 14.39 | O 70% | 0.41 | 0.53 | 0.81 | 0.58 |
| 68 | 14.83 | O 64% | 0.40 | 0.53 | 0.88 | 0.61 |
| 69 | 15.52 | O 71% | 0.36 | 0.21 | 0.69 | 0.42 |
| 70 | 15.74 | O 87% | 0.28 | 0.18 | 1.18 | 0.55 |
| 71 | 16.20 | O 83% | 0.49 | 0.30 | 0.90 | 0.57 |
| 72 | 16.64 | O 78% | 1.01 | 0.29 | 0.31 | 0.54 |
| 73 | 16.65 | O 73% | 0.94 | 0.34 | 0.21 | 0.50 |
| 74 | 16.69 | O 71% | 0.67 | 0.62 | 0.55 | 0.62 |
| 75 | 20.94 | O 87% | 0.18 | 0.35 | 0.19 | 0.24 |
| 76 | 21.20 | O 88% | 0.00 | 0.23 | 0.16 | 0.13 |
| 77 | 21.64 | O 85% | 0.36 | 0.65 | 0.50 | 0.50 |
| 78 | 22.42 | O 86% | 0.40 | 0.69 | 0.34 | 0.48 |
| 79 | 23.09 | O 90% | −0.15 | 0.09 | 0.25 | 0.07 |
| 80 | 23.12 | O 91% | −0.21 | 0.09 | 0.24 | 0.04 |
| 81 | 23.60 | O 87% | 0.34 | 0.37 | 0.46 | 0.39 |
| 82 | 23.90 | O 88% | 0.37 | 0.42 | 0.42 | 0.40 |
| 83 | 24.03 | O 89% | 0.22 | 0.42 | 0.32 | 0.32 |
| 84 | 24.90 | O 88% | 0.28 | 0.19 | 0.16 | 0.21 |
| 85 | 25.08 | O 88% | 0.25 | 0.33 | 0.34 | 0.31 |
| 86 | 26.01 | O 93% | −0.08 | 0.06 | 0.06 | 0.01 |
| 87 | 26.35 | O 90% | 0.07 | 0.01 | −0.02 | 0.02 |
| 88 | 26.43 | O 95% | −0.18 | 0.05 | 0.02 | −0.04 |
| 89 | 27.11 | O 96% | 0.30 | 0.04 | −0.05 | 0.09 |
| 90 | 27.34 | O 94% | 0.31 | 0.08 | −0.05 | 0.11 |

Over the whole mesh, with the branches numbered by frequency at each wave vector:

| Branch | Range (THz) | Mean γ | Its standard deviation | Heat capacity at 300 K (k) | Mostly |
| --- | --- | --- | --- | --- | --- |
| 1 | 0.12 to 0.96 | −1.35 | 3.18 | 0.999 | Po 77% |
| 2 | 0.19 to 1.07 | 0.12 | 1.59 | 0.999 | Po 84% |
| 3 | 0.36 to 1.22 | 1.06 | 1.33 | 0.998 | Po 80% |
| 4 | 0.90 to 1.36 | 1.61 | 0.88 | 0.997 | Po 83% |
| 5 | 0.99 to 1.54 | 0.78 | 1.34 | 0.996 | Po 72% |
| 6 | 1.13 to 1.67 | 0.78 | 0.93 | 0.996 | Po 67% |
| 7 | 1.22 to 1.76 | 0.67 | 0.77 | 0.995 | Po 63% |
| 8 | 1.31 to 1.88 | 0.71 | 0.73 | 0.994 | Po 63% |
| 9 | 1.53 to 1.97 | 0.82 | 0.57 | 0.993 | Po 65% |
| 10 | 1.72 to 2.12 | 0.87 | 0.58 | 0.992 | Po 60% |
| 11 | 1.87 to 2.21 | 0.49 | 0.56 | 0.991 | Po 49% |
| 12 | 1.91 to 2.35 | 0.62 | 0.47 | 0.990 | Po 41% |
| 13 | 2.16 to 2.49 | 0.68 | 0.45 | 0.988 | Po 42% |
| 14 | 2.28 to 2.69 | 0.86 | 0.51 | 0.987 | Po 38% |
| 15 | 2.50 to 2.85 | 1.03 | 0.40 | 0.985 | Po 44% |
| 16 | 2.61 to 2.96 | 1.07 | 0.40 | 0.984 | Po 51% |
| 17 | 2.69 to 3.14 | 1.02 | 0.46 | 0.982 | Po 56% |
| 18 | 2.77 to 3.19 | 0.94 | 0.30 | 0.981 | Po 60% |
| 19 | 2.90 to 3.29 | 0.88 | 0.33 | 0.979 | Po 56% |
| 20 | 3.06 to 3.36 | 0.74 | 0.28 | 0.978 | Po 47% |
| 21 | 3.20 to 3.52 | 0.76 | 0.27 | 0.976 | Po 43% |
| 22 | 3.34 to 3.61 | 0.78 | 0.30 | 0.975 | Po 46% |
| 23 | 3.45 to 3.74 | 0.76 | 0.29 | 0.973 | Po 50% |
| 24 | 3.57 to 3.93 | 0.69 | 0.34 | 0.971 | Po 43% |
| 25 | 3.70 to 4.08 | 0.58 | 0.36 | 0.968 | O 41% |
| 26 | 3.88 to 4.18 | 0.66 | 0.31 | 0.966 | O 43% |
| 27 | 4.05 to 4.28 | 0.65 | 0.27 | 0.964 | O 44% |
| 28 | 4.17 to 4.47 | 0.56 | 0.25 | 0.961 | O 49% |
| 29 | 4.30 to 4.65 | 0.73 | 0.25 | 0.959 | Po 44% |
| 30 | 4.42 to 4.72 | 0.73 | 0.34 | 0.957 | O 49% |
| 31 | 4.47 to 4.93 | 0.65 | 0.23 | 0.955 | O 53% |
| 32 | 4.65 to 5.03 | 0.70 | 0.24 | 0.952 | O 54% |
| 33 | 4.82 to 5.12 | 0.60 | 0.29 | 0.949 | O 53% |
| 34 | 4.94 to 5.30 | 0.47 | 0.22 | 0.946 | O 53% |
| 35 | 4.98 to 5.40 | 0.64 | 0.23 | 0.944 | O 50% |
| 36 | 5.18 to 5.59 | 0.54 | 0.23 | 0.940 | O 56% |
| 37 | 5.43 to 5.78 | 0.46 | 0.20 | 0.936 | O 67% |
| 38 | 5.65 to 6.00 | 0.42 | 0.12 | 0.930 | O 65% |
| 39 | 5.82 to 6.20 | 0.48 | 0.14 | 0.926 | O 66% |
| 40 | 6.03 to 6.39 | 0.54 | 0.17 | 0.922 | O 68% |
| 41 | 6.42 to 6.78 | 0.10 | 0.16 | 0.911 | O 76% |
| 42 | 6.59 to 7.10 | 0.13 | 0.10 | 0.906 | O 71% |
| 43 | 7.05 to 7.28 | 0.04 | 0.19 | 0.897 | O 69% |
| 44 | 7.14 to 7.40 | 0.22 | 0.17 | 0.895 | O 64% |
| 45 | 7.25 to 7.49 | 0.23 | 0.14 | 0.892 | O 65% |
| 46 | 7.39 to 7.68 | 0.19 | 0.09 | 0.887 | O 72% |
| 47 | 7.49 to 8.07 | 0.18 | 0.09 | 0.879 | O 68% |
| 48 | 7.60 to 8.17 | 0.16 | 0.08 | 0.875 | O 68% |
| 49 | 7.95 to 8.44 | 0.28 | 0.13 | 0.869 | O 73% |
| 50 | 8.18 to 8.57 | 0.41 | 0.09 | 0.864 | O 76% |
| 51 | 8.32 to 8.70 | 0.41 | 0.08 | 0.858 | O 70% |
| 52 | 8.64 to 9.13 | 0.40 | 0.09 | 0.849 | O 68% |
| 53 | 8.88 to 9.42 | 0.26 | 0.11 | 0.839 | O 68% |
| 54 | 9.04 to 9.47 | 0.33 | 0.11 | 0.836 | O 70% |
| 55 | 9.35 to 9.72 | 0.35 | 0.09 | 0.827 | O 61% |
| 56 | 9.58 to 9.91 | 0.36 | 0.12 | 0.820 | O 70% |
| 57 | 9.82 to 10.04 | 0.73 | 0.13 | 0.814 | O 84% |
| 58 | 10.24 to 10.47 | 0.73 | 0.13 | 0.799 | O 84% |
| 59 | 10.36 to 10.71 | 0.84 | 0.10 | 0.795 | O 86% |
| 60 | 10.49 to 11.09 | 0.74 | 0.07 | 0.788 | O 82% |
| 61 | 11.80 to 12.39 | 0.43 | 0.08 | 0.739 | O 89% |
| 62 | 11.91 to 12.55 | 0.50 | 0.07 | 0.732 | O 89% |
| 63 | 12.56 to 12.88 | 0.73 | 0.02 | 0.716 | O 76% |
| 64 | 12.64 to 12.95 | 0.74 | 0.02 | 0.712 | O 77% |
| 65 | 13.70 to 14.22 | 0.68 | 0.03 | 0.669 | O 80% |
| 66 | 13.75 to 14.34 | 0.68 | 0.02 | 0.666 | O 78% |
| 67 | 14.39 to 14.75 | 0.53 | 0.03 | 0.648 | O 74% |
| 68 | 14.84 to 15.27 | 0.59 | 0.02 | 0.632 | O 73% |
| 69 | 15.20 to 15.58 | 0.54 | 0.03 | 0.618 | O 79% |
| 70 | 15.61 to 16.10 | 0.52 | 0.03 | 0.601 | O 79% |
| 71 | 15.93 to 16.35 | 0.54 | 0.02 | 0.589 | O 77% |
| 72 | 16.36 to 16.64 | 0.53 | 0.04 | 0.577 | O 74% |
| 73 | 16.56 to 16.71 | 0.56 | 0.05 | 0.572 | O 70% |
| 74 | 16.61 to 16.95 | 0.49 | 0.03 | 0.569 | O 71% |
| 75 | 20.65 to 20.94 | 0.23 | 0.01 | 0.427 | O 86% |
| 76 | 20.84 to 21.43 | 0.19 | 0.05 | 0.417 | O 87% |
| 77 | 21.64 to 21.85 | 0.41 | 0.06 | 0.397 | O 86% |
| 78 | 22.33 to 22.90 | 0.41 | 0.04 | 0.369 | O 88% |
| 79 | 23.10 to 23.47 | 0.20 | 0.12 | 0.351 | O 88% |
| 80 | 23.12 to 23.68 | 0.22 | 0.13 | 0.348 | O 88% |
| 81 | 23.59 to 23.90 | 0.31 | 0.10 | 0.339 | O 88% |
| 82 | 23.74 to 24.20 | 0.38 | 0.04 | 0.333 | O 87% |
| 83 | 24.04 to 24.46 | 0.29 | 0.03 | 0.323 | O 89% |
| 84 | 24.48 to 24.90 | 0.18 | 0.02 | 0.312 | O 88% |
| 85 | 24.98 to 25.52 | 0.19 | 0.07 | 0.301 | O 90% |
| 86 | 25.96 to 26.24 | 0.04 | 0.04 | 0.277 | O 92% |
| 87 | 26.12 to 26.39 | 0.03 | 0.02 | 0.272 | O 92% |
| 88 | 26.36 to 26.57 | −0.04 | 0.01 | 0.267 | O 94% |
| 89 | 27.10 to 27.34 | 0.10 | 0.01 | 0.250 | O 95% |
| 90 | 27.24 to 27.38 | 0.11 | 0.01 | 0.248 | O 94% |

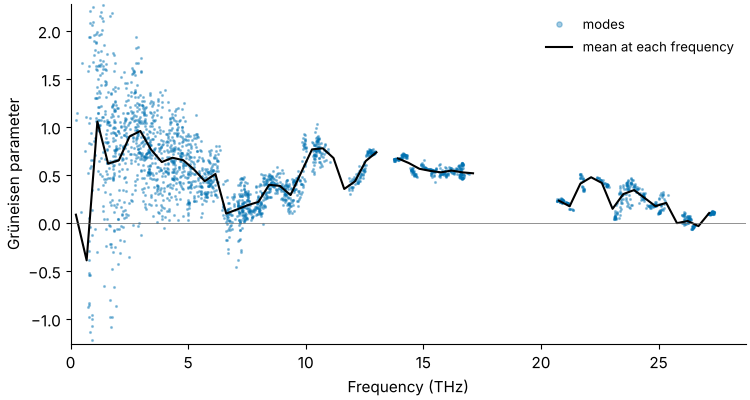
The volume Grüneisen parameters of 2,500 modes of S2 picked at random from the mesh, of which 29 lie outside the plot. A positive one softens as the crystal swells. Modes with a negative one hold 5.5% of the heat capacity at 300 K.

#### Expansion to first order

Warming at a fixed cell builds up a thermal pressure, positive in compression, whose slope with temperature is Σ c·γᵢ/V over the modes, where c is a mode's heat capacity. Letting the cell yield turns that into α = S·Σ c·γ/V. At 300 K, Cv = 2.3415 k per atom and V = 16.714 Å³ per atom, so Cv/V = 1.9343 MPa/K.

| Direction | γ, weighted by heat capacity | Thermal pressure's slope (MPa/K) | α (10⁻⁶/K) |
| --- | --- | --- | --- |
| xx | −0.146 | −0.283 | −42.68 |
| yy | 0.379 | 0.733 | 25.81 |
| zz | 1.404 | 2.716 | 35.93 |
| yz | −0.319 | −0.618 | −10.05 |
| xz | −0.127 | −0.247 | −24.23 |
| xy | 0.240 | 0.465 | 14.75 |

The first three add up to a volume coefficient of 19.1×10⁻⁶/K, and the shears are engineering strains. The tensor's principal values are −45.1, 23.8, 40.4×10⁻⁶/K. Zero-point motion alone swells the static cell by 0.53% in volume. The heat capacity at constant pressure adds T·V·α·C·α, which is 0.0536 k per atom at 300 K.

| T (K) | γ = αBV/Cv | α along a (10⁻⁶/K) | along b | along c | α volume | Volume over the static one (%) | Cp (J/(K mol of atoms)) |
| --- | --- | --- | --- | --- | --- | --- | --- |
| 30 | 0.020 | −37.88 | 15.82 | 20.43 | 0.15 | 0.527 | 2.942 |
| 40 | 0.180 | −41.17 | 17.86 | 23.21 | 1.92 | 0.528 | 4.320 |
| 50 | 0.263 | −42.81 | 19.27 | 24.99 | 3.65 | 0.531 | 5.625 |
| 75 | 0.341 | −44.29 | 21.42 | 27.52 | 7.14 | 0.544 | 8.464 |
| 100 | 0.366 | −44.50 | 22.66 | 28.89 | 9.71 | 0.566 | 10.754 |
| 125 | 0.378 | −44.34 | 23.54 | 29.76 | 11.74 | 0.592 | 12.618 |
| 150 | 0.385 | −44.06 | 24.23 | 30.37 | 13.42 | 0.624 | 14.168 |
| 200 | 0.392 | −43.47 | 25.27 | 31.18 | 15.98 | 0.698 | 16.623 |
| 250 | 0.394 | −43.01 | 26.01 | 31.70 | 17.79 | 0.783 | 18.482 |
| 300 | 0.393 | −42.68 | 26.55 | 32.06 | 19.07 | 0.875 | 19.914 |
| 350 | 0.391 | −42.44 | 26.94 | 32.31 | 20.00 | 0.973 | 21.026 |
| 400 | 0.390 | −42.27 | 27.24 | 32.49 | 20.68 | 1.074 | 21.899 |
| 450 | 0.388 | −42.14 | 27.47 | 32.63 | 21.19 | 1.179 | 22.594 |
| 500 | 0.387 | −42.04 | 27.64 | 32.73 | 21.59 | 1.286 | 23.155 |
| 600 | 0.385 | −41.90 | 27.89 | 32.87 | 22.13 | 1.505 | 24.005 |

Under 30 K the mesh is too coarse for the few modes that count. By 700 K the strain from warming has passed 1.7% in the mean or 3% in one direction, and a theory of first order gives no value.

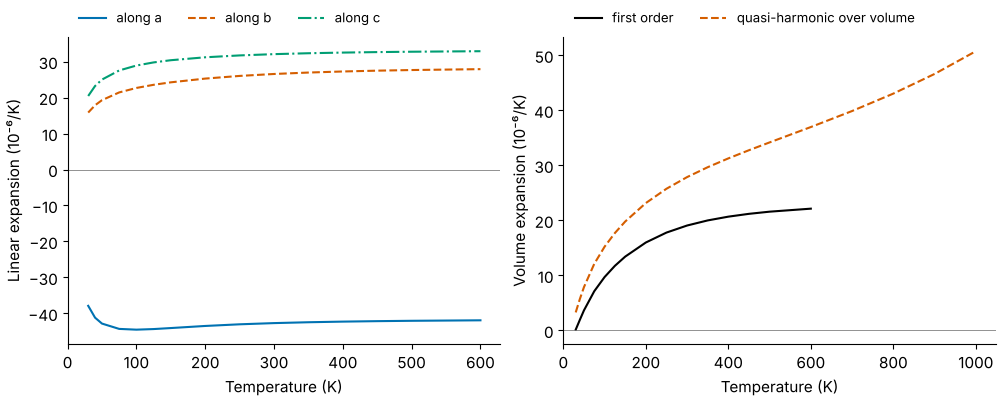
The coefficients of thermal expansion of S2, along the conventional cell's axes to first order (left) and of its volume (right). The first-order curves end before the strain from warming passes 1.7% in the mean or 3% in one direction. The quasi-harmonic curve ends where its least free energy leaves the volumes in the fit, or at 1,000 K.

#### The quasi-harmonic approximation over volume

At each of these volumes the cell's shape and the atoms were relaxed in the static potential, and the phonons were calculated again. Energies are in meV per atom, the static one being measured from the static minimum.

| Change (%) | Volume (Å³/atom) | Static energy | Static pressure (GPa) | Lowest mode (THz) | Mean (THz) | Phonons' free energy at 0 K | 300 K | 600 K | 900 K | In the fit |
| --- | --- | --- | --- | --- | --- | --- | --- | --- | --- | --- |
| 0.0 | 16.714 | 0.00 | 0.000 | 0.12 | 9.979 | 61.91 | 19.90 | −85.82 | −228.45 | yes |
| 1.0 | 16.881 | 0.20 | −0.386 | 0.12 | 9.944 | 61.69 | 19.52 | −86.47 | −229.41 | yes |
| 2.0 | 17.048 | 0.80 | −0.749 | 0.14 | 9.910 | 61.48 | 19.13 | −87.17 | −230.42 | yes |
| 3.5 | 17.299 | 2.37 | −1.248 | 0.14 | 9.852 | 61.12 | 18.25 | −88.78 | −232.79 | yes |
| 5.0 | 17.549 | 4.67 | −1.688 | 0.13 | 9.808 | 60.84 | 17.67 | −89.82 | −234.33 | yes |
| 7.0 | 17.883 | 8.68 | −2.124 | 0.09i | 9.752 | 60.50 | 16.63 | −91.78 | −237.22 | no |
| 9.5 | 18.301 | 14.85 | −2.596 | 0.24i | 9.676 | 60.03 | 14.86 | −95.14 | −242.20 | no |

The scan's 2 volumes below the static one aren't shown, and the fit uses 2 of them.

Modes that are imaginary or under 0.1 THz are left out of the sums, and take their entropy with them. So the fit uses the longest run of volumes round the static one in which a real lowest mode keeps a third of its frequency, the share that is left out changes by under 0.05%, the cell relaxed, and the results lie on smooth curves.

The static energy is fitted by a third-order Birch–Murnaghan curve, which gives the calculated pressures within 0.01 GPa, and the phonons' free energy by a parabola, which misses it at 300 K by at most 0.106 meV per atom. Their sum F is least at the equilibrium volume. There B = V·∂²F/∂V², α = (∂s/∂V)/B with s the entropy, and Cp = Cv + T·V·B·α².

| T (K) | Volume (Å³/atom) | B (GPa) | α volume (10⁻⁶/K) | The same to first order | Cp (J/(K mol of atoms)) |
| --- | --- | --- | --- | --- | --- |
| 0 | 16.8060 | 39.2 | 0.0 | 0.0 | 0.000 |
| 50 | 16.8083 | 39.0 | 7.9 | 3.7 | 5.600 |
| 75 | 16.8124 | 38.7 | 12.1 | 7.1 | 8.407 |
| 100 | 16.8183 | 38.5 | 15.2 | 9.7 | 10.665 |
| 125 | 16.8253 | 38.2 | 17.7 | 11.7 | 12.498 |
| 150 | 16.8332 | 37.9 | 19.8 | 13.4 | 14.017 |
| 200 | 16.8513 | 37.3 | 23.2 | 16.0 | 16.411 |
| 250 | 16.8718 | 36.7 | 25.8 | 17.8 | 18.210 |
| 300 | 16.8946 | 36.0 | 27.9 | 19.1 | 19.582 |
| 350 | 16.9189 | 35.4 | 29.7 | 20.0 | 20.636 |
| 400 | 16.9446 | 34.7 | 31.3 | 20.7 | 21.452 |
| 450 | 16.9718 | 34.1 | 32.8 | 21.2 | 22.092 |
| 500 | 17.0002 | 33.4 | 34.2 | 21.6 | 22.601 |
| 600 | 17.0608 | 32.0 | 37.0 | 22.1 | 23.354 |
| 700 | 17.1266 | 30.6 | 39.9 | none | 23.885 |
| 800 | 17.1976 | 29.2 | 43.0 | none | 24.289 |
| 900 | 17.2749 | 27.6 | 46.6 | none | 24.623 |
| 1000 | 17.3591 | 26.1 | 50.7 | none | 24.924 |

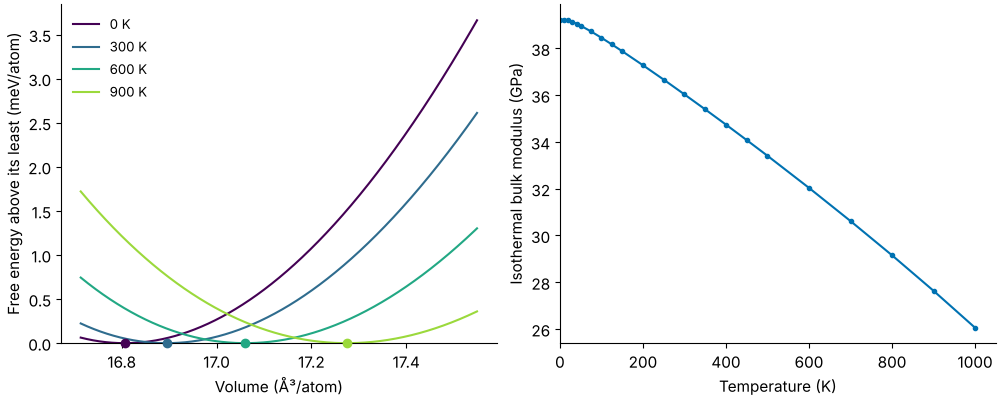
The fitted quasi-harmonic free energy of S2 against volume, each curve measured from its own lowest value, with a dot on each minimum that lies inside the range (left). The bulk modulus is the curvature at the minimum (right). Volumes below the static one aren't shown.

#### Error bars

The first-order calculation was repeated with a supercell of 150 atoms, a mesh of 10×6×4 and strains of ±1.0%. Its lowest mode is 0.74i THz. At 300 K the two runs give the following.

| Run | α along a (10⁻⁶/K) | along b | along c | α volume | γ = αBV/Cv | Static B (GPa) | Cp (J/(K mol of atoms)) | Entropy (J/(K mol of atoms)) |
| --- | --- | --- | --- | --- | --- | --- | --- | --- |
| Main | −42.68 | 26.55 | 32.06 | 19.07 | 0.39 | 39.85 | 19.91 | 25.90 |
| Repeated | −32.21 | 18.23 | 33.93 | 21.29 | 0.44 | 39.95 | 19.82 | 25.91 |

The fit over volume was repeated without an outer volume.

| Fit | B (GPa) | α volume (10⁻⁶/K) |
| --- | --- | --- |
| All volumes | 36.03 | 27.87 |
| Without the smallest | 35.60 | 27.37 |
| Without the largest | 34.25 | 30.74 |

The potential was tested against r²SCAN+rVV10 in a cell of 30 atoms of S2, at rest and with every atom moved at random by about 0.06 Å along each axis, one way and then the opposite way. The part of the forces that changes sign is harmonic, and the part that keeps its sign is anharmonic.

| Part | DFT's rms force (eV/Å) | The potential's over DFT's, by least squares | Rms miss |
| --- | --- | --- | --- |
| Harmonic | 2.0057 | 0.97 | 6% |
| Anharmonic | 0.6175 | 0.94 | 9% |

Scaling each set of constants to match DFT gives a further row. The expansion goes as the cubic constants over the square of the harmonic ones, γ as their plain ratio, B as the harmonic ones, and the entropy as −1.5R times their logarithm.

| Value | Source | Arithmetic | Change |
| --- | --- | --- | --- |
| Volume expansion, first order (10⁻⁶/K) | supercell, mesh and strain | 21.29 − 19.07 | 2.22 |
| Volume expansion, first order (10⁻⁶/K) | the two theories | 27.87 − 19.07 | 8.80 |
| Volume expansion, first order (10⁻⁶/K) | the potential against DFT | 19.07 × (0.97²/0.94 − 1) | 0.02 |
| Volume expansion, quasi-harmonic over volume (10⁻⁶/K) | the two theories | 19.07 − 27.87 | −8.80 |
| Volume expansion, quasi-harmonic over volume (10⁻⁶/K) | the fit's range | 30.74 − 27.87 | 2.87 |
| Volume expansion, quasi-harmonic over volume (10⁻⁶/K) | the potential against DFT | 27.87 × (0.97²/0.94 − 1) | 0.03 |
| Grüneisen parameter, αBV/Cv | supercell, mesh and strain | 0.44 − 0.39 | 0.05 |
| Grüneisen parameter, αBV/Cv | the two theories | 8.80 × 0.0206, which is BV/Cv in 10⁶ K | 0.18 |
| Grüneisen parameter, αBV/Cv | the potential against DFT | 0.39 × (0.97/0.94 − 1) | 0.01 |
| Cp (J/(K mol of atoms)) | supercell, mesh and strain | 19.82 − 19.91 | −0.09 |
| Cp (J/(K mol of atoms)) | the expansion's bar | 2 × 9.08/109.29 × 0.45, which is Cp − Cv; 109.29 is the sum of the principal expansions without their signs | 0.07 |
| Vibrational entropy (J/(K mol of atoms)) | supercell, mesh and strain | 25.91 − 25.90 | 0.01 |
| Vibrational entropy (J/(K mol of atoms)) | the potential against DFT | 1.5R × ln 0.97 | −0.38 |
| Static bulk modulus (GPa) | supercell, mesh and strain | 39.95 − 39.85 | 0.10 |
| Static bulk modulus (GPa) | the potential against DFT | 39.85 × (1/0.97 − 1) | 1.23 |
| Bulk modulus, quasi-harmonic over volume (GPa) | the fit's range | 34.25 − 36.03 | −1.78 |
| Bulk modulus, quasi-harmonic over volume (GPa) | the potential against DFT | 36.03 × (1/0.97 − 1) | 1.11 |

A value's bar is the root of the sum of the squares of its changes, and at least one in the last place that is printed.

### The polymorph's values

| At 300 K | Value | Error bar | The bar covers |
| --- | --- | --- | --- |
| Volume expansion, first order (10⁻⁶/K) | 19.1 | ±9.1 | supercell, mesh and strain; the two theories; the potential against DFT |
| Volume expansion, quasi-harmonic over volume (10⁻⁶/K) | 27.9 | ±9.3 | the two theories; the fit's range; the potential against DFT |
| Grüneisen parameter, αBV/Cv | 0.39 | ±0.19 | supercell, mesh and strain; the two theories; the potential against DFT |
| Cp (J/(K mol of atoms)) | 19.91 | ±0.11 | supercell, mesh and strain; the expansion's bar |
| Vibrational entropy (J/(K mol of atoms)) | 25.90 | ±0.38 | supercell, mesh and strain; the potential against DFT |
| Static bulk modulus (GPa) | 39.9 | ±1.2 | supercell, mesh and strain; the potential against DFT |
| Bulk modulus, quasi-harmonic over volume (GPa) | 36.0 | ±2.1 | the fit's range; the potential against DFT |
| Cp (J/(g K)) | 0.302 | ±0.002 | supercell, mesh and strain; the expansion's bar |
| Debye temperature of the hot limit, from the mean square frequency (K) | 788 | not calculated | nothing |

The linear expansion of S2 at 300 K, to first order and in 10⁻⁶/K, is:

| Run | Along a | Along b | Along c | Least principal value | Middle | Greatest |
| --- | --- | --- | --- | --- | --- | --- |
| Main | −42.7 | 26.5 | 32.1 | −45.1 | 23.8 | 40.4 |
| Repeated with other settings | −32.2 | 18.2 | 33.9 | −33.1 | 16.7 | 37.7 |

As a test, six supercells were drawn from the harmonic phonons' own distribution of displacements, with zero-point motion. This is the rms force that the harmonic constants miss in them, as a share of the whole, at the first of 100, 300 and 600 K where it passes 40%. A large share need not shift an element's mean frequency much.

| T (K) | All atoms of S2 | O | Ge | Po |
| --- | --- | --- | --- | --- |
| 600 | 39% | 41% | 35% | 40% |

No bar covers anharmonicity beyond the quasi-harmonic level or the functional's error. The test against DFT enters only as overall ratios of the forces in a fixed cell, and strains nothing, so the potential's error can be far over these bars, most of all in the bulk modulus. Even at 100 K the two routes give 9.7 and 15.2 × 10⁻⁶/K for S2, so their difference may be partly numerical. As relaxed in the potential, S2 has only the symmetry P1 within the tolerance used, so tensors' entries that DFT's P-1 forbids, and small differences between its equal sites, shouldn't be trusted. This potential isn't exactly invariant under rotation, so that need not be a real distortion. For O in S2 41% of the rms force isn't harmonic at 600 K, so that element's motion is rough from there. No separate long-range electric term is added to the phonons, so the splitting of longitudinal from transverse optical modes is missing at Γ and rough near it. Values above room temperature assume that the phase survives. The electrons' heat capacity is left out.

## Thermal conductivity of the lattice of polymorph S2

The potential here is PET-MAD (pet-mad-s v1.6.0), an open one that learned r²SCAN and covers these elements. It has no spin–orbit coupling, and no bar covers that. Po is given a mass of 208.98, and the heat and damage of radioactive decay are left out.

Phonons carry heat in two ways. Each mode travels as a particle until it is scattered, which gives κ = Σ c·v·v·τ/V from its heat capacity c, group velocity v and lifetime τ. Where branches lie closer together than their widths, heat also passes between them like a wave. That second part, the coherence, comes from the terms of the Green–Kubo formula that join two different branches at one wave vector, each weighted by a Lorentzian of their difference in frequency with the sum of their widths. It is negligible in simple crystals, but its share grows with temperature, and it can dominate in large or soft cells. Both need the modes' widths, and so the cubic part of the energy.

### Polymorph S2

The structure (30 atoms in the primitive cell) is at rest in the potential, and its harmonic constants come from a supercell of 360 atoms.

#### How anharmonic it is

Six supercells were drawn at each temperature from the harmonic phonons' own distribution of displacements, with zero-point motion and without modes under 0.3 THz. The measure is the rms of the force that the harmonic constants miss, over the rms of the whole force. Perturbation theory is taken here to be rough where that passes 0.4.

| T (K) | All atoms | O | Ge | Po |
| --- | --- | --- | --- | --- |
| 100 | 0.196 | 0.187 | 0.208 | 0.203 |
| 300 | 0.261 | 0.264 | 0.251 | 0.283 |
| 600 | 0.386 | 0.406 | 0.349 | 0.400 |

#### Third-order force constants

Each atom of the primitive cell was moved by ±0.03 Å along each axis, together with each atom within 5.48 Å of it, in a supercell of 120 atoms. That took 46,152 supercells. From the force F on a third atom, Φ = −[F(+,+) − F(+,−) − F(−,+) + F(−,−)]/(4h²), where h is the step. The constants were kept for the 27,906 ordered sets of three atoms, the first in the primitive cell, that all lie within that range of one another. They should not depend on the order of the three, and averaging over the orders changed them by 0.17%. They should also sum to zero over any one atom, since moving the whole crystal costs nothing. The cut-off breaks that rule slightly, and restoring it changed them by 0.98%.

#### Widths

A mode decays into two others, or merges with one, at a rate given by the golden rule, and its width is that rate over 2π. The sum runs over a mesh of 180 wave vectors, of which 91 are distinct, with tetrahedra for the conservation of energy. Natural isotopes add a width that doesn't depend on temperature. Widths here are full widths in THz, and a lifetime is τ = 1/(2π × width). These are the optical modes at Γ. The rule fails for a mode that is wider than its frequency, and overstates the isotopes' width in a flat branch. No separate long-range electric term is added to the phonons, so the splitting of longitudinal from transverse optical modes is missing at Γ and rough near it.

| Mode | THz | Width at 100 K | 300 K | 600 K | From isotopes | Lifetime at 300 K (ps) |
| --- | --- | --- | --- | --- | --- | --- |
| 4 | 0.96 | 0.0633 | 0.1986 | 0.3994 | 0.0000 | 0.801 |
| 5 | 1.00 | 0.0210 | 0.0672 | 0.1355 | 0.0000 | 2.37 |
| 6 | 1.12 | 0.0190 | 0.0624 | 0.1265 | 0.0000 | 2.55 |
| 7 | 1.23 | 0.0409 | 0.1308 | 0.2636 | 0.0000 | 1.22 |
| 8 | 1.32 | 0.0358 | 0.1150 | 0.2324 | 0.0000 | 1.38 |
| 9 | 1.66 | 0.1183 | 0.3795 | 0.7659 | 0.0000 | 0.419 |
| 10 | 1.68 | 0.0245 | 0.0806 | 0.1634 | 0.0000 | 1.97 |
| 11 | 1.91 | 0.0296 | 0.0955 | 0.1933 | 0.0000 | 1.67 |
| 12 | 2.02 | 0.0604 | 0.1916 | 0.3864 | 0.0001 | 0.830 |
| 13 | 2.23 | 0.0177 | 0.0610 | 0.1245 | 0.0001 | 2.60 |
| 14 | 2.38 | 0.1438 | 0.4471 | 0.8997 | 0.0001 | 0.356 |
| 15 | 2.84 | 0.0651 | 0.2019 | 0.4062 | 0.0004 | 0.787 |
| 16 | 2.85 | 0.0922 | 0.2852 | 0.5737 | 0.0002 | 0.558 |
| 17 | 2.98 | 0.0725 | 0.2287 | 0.4616 | 0.0002 | 0.695 |
| 18 | 3.09 | 0.3424 | 1.0254 | 2.0519 | 0.0001 | 0.155 |
| 19 | 3.13 | 0.0334 | 0.1034 | 0.2079 | 0.0002 | 1.54 |
| 20 | 3.20 | 0.0405 | 0.1324 | 0.2687 | 0.0005 | 1.20 |
| 21 | 3.24 | 0.0681 | 0.2145 | 0.4328 | 0.0005 | 0.740 |
| 22 | 3.40 | 0.0718 | 0.2230 | 0.4490 | 0.0002 | 0.713 |
| 23 | 3.69 | 0.0491 | 0.1523 | 0.3066 | 0.0000 | 1.04 |
| 24 | 3.71 | 0.0712 | 0.2263 | 0.4575 | 0.0004 | 0.702 |
| 25 | 3.81 | 0.0839 | 0.2745 | 0.5570 | 0.0002 | 0.579 |
| 26 | 4.09 | 0.0704 | 0.2393 | 0.4901 | 0.0003 | 0.664 |
| 27 | 4.27 | 0.0247 | 0.0793 | 0.1607 | 0.0001 | 2.01 |
| 28 | 4.30 | 0.1092 | 0.3550 | 0.7214 | 0.0005 | 0.448 |
| 29 | 4.43 | 0.0563 | 0.1887 | 0.3851 | 0.0002 | 0.843 |
| 30 | 4.48 | 0.0569 | 0.1816 | 0.3676 | 0.0005 | 0.874 |
| 31 | 4.62 | 0.1153 | 0.3587 | 0.7252 | 0.0019 | 0.441 |
| 32 | 4.73 | 0.0433 | 0.1531 | 0.3155 | 0.0011 | 1.03 |
| 33 | 4.89 | 0.0637 | 0.2037 | 0.4129 | 0.0019 | 0.774 |
| 34 | 4.95 | 0.0551 | 0.1869 | 0.3832 | 0.0017 | 0.844 |
| 35 | 4.99 | 0.0977 | 0.3202 | 0.6519 | 0.0007 | 0.496 |
| 36 | 5.18 | 0.0465 | 0.1627 | 0.3344 | 0.0015 | 0.969 |
| 37 | 5.55 | 0.0488 | 0.1687 | 0.3474 | 0.0022 | 0.931 |
| 38 | 5.87 | 0.0547 | 0.1901 | 0.3938 | 0.0021 | 0.828 |
| 39 | 6.00 | 0.0589 | 0.2041 | 0.4215 | 0.0023 | 0.771 |
| 40 | 6.13 | 0.0708 | 0.2464 | 0.5074 | 0.0009 | 0.644 |
| 41 | 6.60 | 0.1039 | 0.3369 | 0.6902 | 0.0005 | 0.472 |
| 42 | 6.78 | 0.1358 | 0.4225 | 0.8601 | 0.0010 | 0.376 |
| 43 | 7.19 | 0.0904 | 0.2920 | 0.6018 | 0.0028 | 0.540 |
| 44 | 7.22 | 0.0687 | 0.2217 | 0.4567 | 0.0149 | 0.672 |
| 45 | 7.42 | 0.0574 | 0.1990 | 0.4139 | 0.0058 | 0.777 |
| 46 | 7.48 | 0.0791 | 0.2552 | 0.5221 | 0.0014 | 0.620 |
| 47 | 8.01 | 0.0524 | 0.1972 | 0.4245 | 0.0046 | 0.789 |
| 48 | 8.12 | 0.1147 | 0.3685 | 0.7532 | 0.0032 | 0.428 |
| 49 | 8.31 | 0.0961 | 0.3226 | 0.6661 | 0.0017 | 0.491 |
| 50 | 8.56 | 0.0897 | 0.2989 | 0.6310 | 0.0024 | 0.528 |
| 51 | 8.66 | 0.1061 | 0.3382 | 0.6975 | 0.0003 | 0.470 |
| 52 | 8.68 | 0.0959 | 0.3044 | 0.6272 | 0.0001 | 0.523 |
| 53 | 9.29 | 0.0656 | 0.2535 | 0.5498 | 0.0049 | 0.616 |
| 54 | 9.33 | 0.0493 | 0.1630 | 0.3460 | 0.0135 | 0.902 |
| 55 | 9.46 | 0.0985 | 0.3146 | 0.6504 | 0.0045 | 0.499 |
| 56 | 9.70 | 0.0996 | 0.2948 | 0.6003 | 0.0084 | 0.525 |
| 57 | 9.99 | 0.2265 | 0.6097 | 1.2170 | 0.0056 | 0.259 |
| 58 | 10.34 | 0.2238 | 0.6095 | 1.2179 | 0.0035 | 0.260 |
| 59 | 10.38 | 0.1134 | 0.3432 | 0.7117 | 0.0067 | 0.455 |
| 60 | 10.82 | 0.1363 | 0.3904 | 0.7896 | 0.0016 | 0.406 |
| 61 | 11.85 | 0.1401 | 0.3700 | 0.7601 | 0.0104 | 0.418 |
| 62 | 11.94 | 0.1561 | 0.4378 | 0.9154 | 0.0022 | 0.362 |
| 63 | 12.62 | 0.1525 | 0.3598 | 0.7178 | 0.0139 | 0.426 |
| 64 | 12.64 | 0.1694 | 0.3958 | 0.7820 | 0.0183 | 0.384 |
| 65 | 13.74 | 0.1719 | 0.4226 | 0.8384 | 0.0052 | 0.372 |
| 66 | 13.75 | 0.1950 | 0.4608 | 0.9099 | 0.0054 | 0.341 |
| 67 | 14.39 | 0.2805 | 0.6487 | 1.2856 | 0.0000 | 0.245 |
| 68 | 14.83 | 0.2006 | 0.4483 | 0.8740 | 0.0000 | 0.355 |
| 69 | 15.52 | 0.2416 | 0.5221 | 1.0076 | 0.0067 | 0.301 |
| 70 | 15.74 | 0.1880 | 0.4159 | 0.8046 | 0.0053 | 0.378 |
| 71 | 16.20 | 0.1646 | 0.3737 | 0.7253 | 0.0078 | 0.417 |
| 72 | 16.64 | 0.2025 | 0.4147 | 0.7968 | 0.0349 | 0.354 |
| 73 | 16.65 | 0.1774 | 0.3594 | 0.6875 | 0.0457 | 0.393 |
| 74 | 16.69 | 0.1536 | 0.3527 | 0.6940 | 0.0153 | 0.432 |
| 75 | 20.94 | 0.1311 | 0.2522 | 0.4735 | 0.0117 | 0.603 |
| 76 | 21.20 | 0.1280 | 0.2225 | 0.4074 | 0.0132 | 0.675 |
| 77 | 21.64 | 0.0993 | 0.1835 | 0.3403 | 0.0000 | 0.867 |
| 78 | 22.42 | 0.1666 | 0.3049 | 0.5620 | 0.0106 | 0.504 |
| 79 | 23.09 | 0.0978 | 0.1838 | 0.3420 | 0.0000 | 0.866 |
| 80 | 23.12 | 0.1316 | 0.2495 | 0.4660 | 0.0227 | 0.585 |
| 81 | 23.60 | 0.0830 | 0.1763 | 0.3362 | 0.0058 | 0.874 |
| 82 | 23.90 | 0.1323 | 0.2458 | 0.4528 | 0.0242 | 0.589 |
| 83 | 24.03 | 0.1120 | 0.2404 | 0.4599 | 0.0085 | 0.639 |
| 84 | 24.90 | 0.0856 | 0.1892 | 0.3627 | 0.0109 | 0.795 |
| 85 | 25.08 | 0.0935 | 0.2053 | 0.3898 | 0.0174 | 0.715 |
| 86 | 26.01 | 0.1110 | 0.2340 | 0.4385 | 0.0196 | 0.628 |
| 87 | 26.35 | 0.0853 | 0.1601 | 0.2919 | 0.0172 | 0.898 |
| 88 | 26.43 | 0.1059 | 0.1898 | 0.3414 | 0.0352 | 0.707 |
| 89 | 27.11 | 0.1301 | 0.2157 | 0.3795 | 0.0236 | 0.665 |
| 90 | 27.34 | 0.0729 | 0.1342 | 0.2420 | 0.0972 | 0.688 |

Over the whole mesh at 300 K, with the branches numbered by frequency and the means weighted by heat capacity:

| Branch | Mean THz | Heat capacity (kJ/(m³ K)) | Mean speed (km/s) | Mean width (THz) | Particle conductivity (mW/(m K)) |
| --- | --- | --- | --- | --- | --- |
| 1 | 0.70 | 27.4 | 0.972 | 0.1953 | 28.2 |
| 2 | 0.83 | 27.3 | 0.743 | 0.1556 | 30.5 |
| 3 | 1.00 | 27.3 | 0.910 | 0.1505 | 22.1 |
| 4 | 1.16 | 27.5 | 0.666 | 0.1361 | 8.3 |
| 5 | 1.30 | 27.4 | 0.652 | 0.1903 | 6.4 |
| 6 | 1.41 | 27.4 | 0.723 | 0.2046 | 8.4 |
| 7 | 1.55 | 27.4 | 0.722 | 0.2336 | 5.9 |
| 8 | 1.68 | 27.4 | 0.733 | 0.2738 | 7.0 |
| 9 | 1.80 | 27.3 | 0.654 | 0.2315 | 4.9 |
| 10 | 1.91 | 27.3 | 0.582 | 0.2058 | 4.8 |
| 11 | 2.05 | 27.3 | 0.659 | 0.2770 | 4.5 |
| 12 | 2.19 | 27.3 | 0.786 | 0.3035 | 5.8 |
| 13 | 2.33 | 27.2 | 0.637 | 0.4216 | 2.5 |
| 14 | 2.50 | 27.2 | 0.838 | 0.2534 | 6.6 |
| 15 | 2.67 | 27.1 | 0.701 | 0.2005 | 4.5 |
| 16 | 2.78 | 27.1 | 0.551 | 0.2099 | 2.9 |
| 17 | 2.91 | 27.0 | 0.630 | 0.2201 | 3.4 |
| 18 | 3.03 | 27.0 | 0.616 | 0.2140 | 4.5 |
| 19 | 3.13 | 27.0 | 0.585 | 0.1893 | 4.1 |
| 20 | 3.24 | 26.9 | 0.573 | 0.1822 | 3.9 |
| 21 | 3.35 | 26.9 | 0.560 | 0.2035 | 3.0 |
| 22 | 3.46 | 26.8 | 0.491 | 0.1935 | 2.4 |
| 23 | 3.59 | 26.8 | 0.620 | 0.1835 | 3.5 |
| 24 | 3.73 | 26.7 | 0.712 | 0.2194 | 4.0 |
| 25 | 3.88 | 26.7 | 0.701 | 0.2225 | 4.0 |
| 26 | 4.03 | 26.6 | 0.565 | 0.1989 | 2.9 |
| 27 | 4.17 | 26.5 | 0.524 | 0.1957 | 2.4 |
| 28 | 4.32 | 26.5 | 0.522 | 0.2352 | 2.1 |
| 29 | 4.45 | 26.4 | 0.540 | 0.1812 | 2.9 |
| 30 | 4.55 | 26.3 | 0.452 | 0.2212 | 1.7 |
| 31 | 4.67 | 26.3 | 0.574 | 0.2380 | 2.4 |
| 32 | 4.81 | 26.2 | 0.600 | 0.2278 | 2.6 |
| 33 | 4.96 | 26.1 | 0.499 | 0.2055 | 2.1 |
| 34 | 5.10 | 26.1 | 0.496 | 0.2051 | 2.1 |
| 35 | 5.23 | 26.0 | 0.605 | 0.2180 | 2.7 |
| 36 | 5.39 | 25.9 | 0.635 | 0.2212 | 3.0 |
| 37 | 5.60 | 25.8 | 0.563 | 0.2345 | 2.2 |
| 38 | 5.83 | 25.6 | 0.486 | 0.2320 | 1.6 |
| 39 | 6.01 | 25.5 | 0.587 | 0.2477 | 2.1 |
| 40 | 6.18 | 25.4 | 0.550 | 0.2430 | 2.2 |
| 41 | 6.64 | 25.1 | 0.465 | 0.3183 | 1.3 |
| 42 | 6.85 | 24.9 | 0.651 | 0.3333 | 2.1 |
| 43 | 7.17 | 24.7 | 0.317 | 0.2538 | 0.6 |
| 44 | 7.26 | 24.6 | 0.359 | 0.2522 | 0.8 |
| 45 | 7.38 | 24.5 | 0.396 | 0.2422 | 1.0 |
| 46 | 7.53 | 24.4 | 0.542 | 0.2440 | 2.0 |
| 47 | 7.84 | 24.2 | 0.682 | 0.2780 | 3.1 |
| 48 | 7.95 | 24.1 | 0.552 | 0.2566 | 2.3 |
| 49 | 8.17 | 23.9 | 0.544 | 0.2997 | 1.6 |
| 50 | 8.35 | 23.8 | 0.586 | 0.3473 | 1.5 |
| 51 | 8.53 | 23.6 | 0.726 | 0.2932 | 2.6 |
| 52 | 8.82 | 23.4 | 0.701 | 0.3006 | 2.6 |
| 53 | 9.14 | 23.1 | 0.511 | 0.3131 | 1.2 |
| 54 | 9.25 | 23.0 | 0.453 | 0.3221 | 0.9 |
| 55 | 9.52 | 22.8 | 0.616 | 0.3558 | 1.5 |
| 56 | 9.76 | 22.6 | 0.468 | 0.3687 | 0.8 |
| 57 | 9.94 | 22.4 | 0.369 | 0.6073 | 0.3 |
| 58 | 10.36 | 22.0 | 0.378 | 0.4184 | 0.5 |
| 59 | 10.51 | 21.9 | 0.435 | 0.5286 | 0.6 |
| 60 | 10.69 | 21.7 | 0.580 | 0.3848 | 1.5 |
| 61 | 12.09 | 20.3 | 0.604 | 0.4763 | 1.0 |
| 62 | 12.29 | 20.1 | 0.753 | 0.4701 | 1.7 |
| 63 | 12.74 | 19.7 | 0.320 | 0.3512 | 0.4 |
| 64 | 12.83 | 19.6 | 0.287 | 0.3593 | 0.3 |
| 65 | 13.99 | 18.4 | 0.504 | 0.5076 | 0.7 |
| 66 | 14.08 | 18.3 | 0.589 | 0.4699 | 1.0 |
| 67 | 14.56 | 17.8 | 0.350 | 0.5643 | 0.2 |
| 68 | 15.01 | 17.4 | 0.477 | 0.5082 | 0.5 |
| 69 | 15.39 | 17.0 | 0.635 | 0.4869 | 0.9 |
| 70 | 15.83 | 16.6 | 0.910 | 0.4725 | 1.7 |
| 71 | 16.16 | 16.2 | 0.575 | 0.4228 | 0.8 |
| 72 | 16.51 | 15.9 | 0.287 | 0.3475 | 0.3 |
| 73 | 16.62 | 15.8 | 0.146 | 0.3894 | 0.1 |
| 74 | 16.71 | 15.7 | 0.349 | 0.4094 | 0.3 |
| 75 | 20.81 | 11.8 | 0.293 | 0.2936 | 0.2 |
| 76 | 21.13 | 11.5 | 0.607 | 0.2816 | 1.0 |
| 77 | 21.75 | 10.9 | 0.291 | 0.2365 | 0.3 |
| 78 | 22.68 | 10.2 | 0.552 | 0.3123 | 0.7 |
| 79 | 23.29 | 9.7 | 0.378 | 0.2323 | 0.4 |
| 80 | 23.39 | 9.6 | 0.518 | 0.2256 | 0.8 |
| 81 | 23.70 | 9.3 | 0.461 | 0.2479 | 0.5 |
| 82 | 23.93 | 9.2 | 0.734 | 0.2740 | 1.1 |
| 83 | 24.31 | 8.9 | 0.550 | 0.4055 | 0.5 |
| 84 | 24.72 | 8.6 | 0.409 | 0.2411 | 0.4 |
| 85 | 25.14 | 8.3 | 0.635 | 0.3073 | 0.7 |
| 86 | 26.09 | 7.6 | 0.434 | 0.2375 | 0.4 |
| 87 | 26.26 | 7.5 | 0.305 | 0.2290 | 0.2 |
| 88 | 26.47 | 7.4 | 0.300 | 0.2103 | 0.2 |
| 89 | 27.21 | 6.9 | 0.314 | 0.2344 | 0.2 |
| 90 | 27.31 | 6.8 | 0.217 | 0.2445 | 0.1 |

The heat capacity comes to 1.93 MJ/(m³ K), and the last column to 0.268 W/(m K). The mean mode moves at 0.57 km/s and has a width of 0.28 THz, against a mean spacing between branches of 27.38/90 = 0.30 THz. Weighted by the particle conductivity, the median speed is 1.05 km/s, the median lifetime 1.0 ps and the median mean free path 0.99 nm.

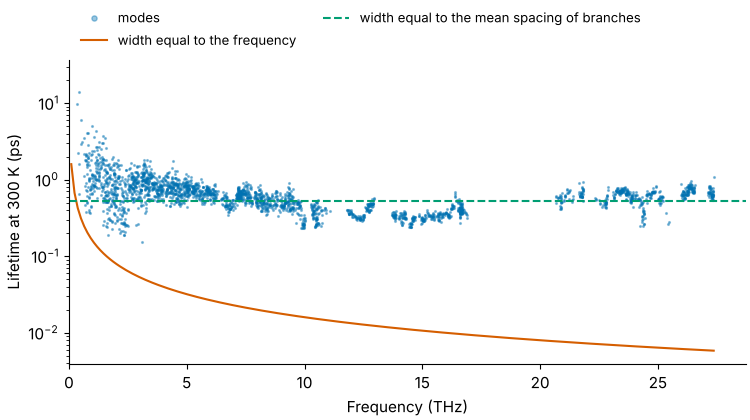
The lifetimes at 300 K of 2,500 modes of S2, picked at random from the mesh's distinct wave vectors. Modes below the dashed line overlap their neighbours, as do some above it where branches crowd. Below the solid line a mode would hardly oscillate, and none of those drawn lies there.

#### The conductivity

Conductivities are in W/(m K). x, y and z are the Cartesian axes in which the conventional cell's unit vectors are a = (1.000, 0.000, 0.000), b = (0.133, 0.991, 0.000), c = (0.085, 0.128, 0.988).

| T (K) | xx | yy | zz | yz | xz | xy | Mean as particles | Mean between branches | Mean in total | Width ÷ frequency, capped at 100%, mean by heat capacity |
| --- | --- | --- | --- | --- | --- | --- | --- | --- | --- | --- |
| 50 | 1.156 | 1.179 | 1.307 | −0.081 | 0.013 | −0.141 | 1.140 | 0.074 | 1.214 | 1.6% |
| 100 | 0.810 | 0.851 | 0.879 | −0.070 | 0.019 | −0.076 | 0.672 | 0.174 | 0.847 | 2.7% |
| 150 | 0.704 | 0.737 | 0.746 | −0.057 | 0.018 | −0.051 | 0.484 | 0.245 | 0.729 | 3.6% |
| 200 | 0.655 | 0.684 | 0.688 | −0.050 | 0.016 | −0.041 | 0.380 | 0.296 | 0.675 | 4.5% |
| 300 | 0.616 | 0.641 | 0.643 | −0.040 | 0.015 | −0.033 | 0.268 | 0.366 | 0.634 | 6.2% |
| 400 | 0.603 | 0.628 | 0.631 | −0.033 | 0.014 | −0.029 | 0.208 | 0.413 | 0.621 | 7.9% |
| 500 | 0.598 | 0.623 | 0.629 | −0.028 | 0.014 | −0.026 | 0.169 | 0.447 | 0.617 | 9.6% |
| 600 | 0.597 | 0.622 | 0.632 | −0.024 | 0.014 | −0.024 | 0.143 | 0.474 | 0.617 | 11.3% |
| 750 | 0.597 | 0.624 | 0.639 | −0.019 | 0.014 | −0.022 | 0.116 | 0.504 | 0.620 | 13.8% |
| 900 | 0.600 | 0.628 | 0.648 | −0.016 | 0.014 | −0.020 | 0.097 | 0.528 | 0.625 | 16.3% |

At 300 K the principal values are 0.590, 0.614 and 0.697, and the terms between branches give 58% of the mean. From 300 to 600 K the mean goes as T to the power −0.04, where particles with a classical heat capacity would give −1. The value at 50 K hangs on few modes, and is the least sure.

With the heat capacity C, the mean conductivity gives the diffusivity κ/C, which sets how fast a change of temperature spreads, and the effusivity √(κC), which sets how much heat a surface takes up.

| T (K) | κ (W/(m K)) | C (MJ/(m³ K)) | Diffusivity (mm²/s) | Effusivity (W √s/(m² K)) |
| --- | --- | --- | --- | --- |
| 100 | 0.847 | 1.06 | 0.802 | 950 |
| 300 | 0.634 | 1.93 | 0.328 | 1110 |
| 600 | 0.617 | 2.29 | 0.269 | 1190 |

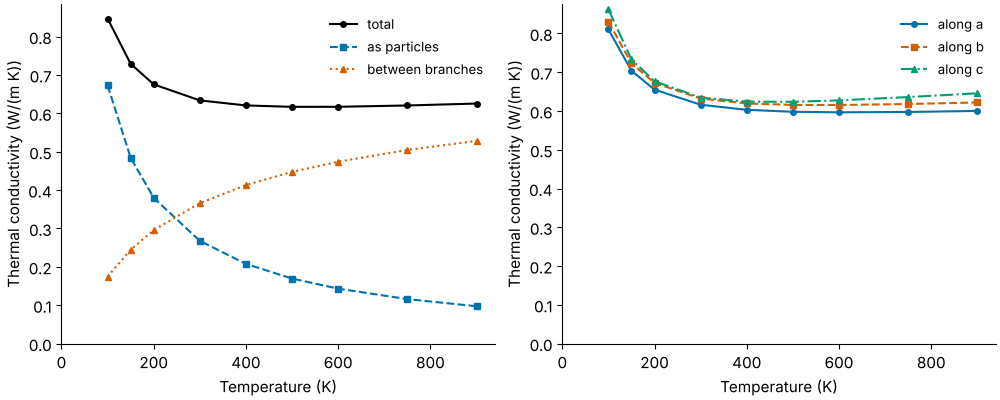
The lattice's thermal conductivity of S2, from the first run (on a mesh, with Lorentzian lines), as the mean over directions with its two parts (left), and in total along the conventional cell's axes (right).

#### Which phonons carry it

| Frequency (THz) | Particle conductivity at 300 K (mW/(m K)) |
| --- | --- |
| 0.00 to 1.37 | 100.1 |
| 1.37 to 2.74 | 50.4 |
| 2.74 to 4.11 | 38.6 |
| 4.11 to 5.48 | 23.5 |
| 5.48 to 6.84 | 10.6 |
| 6.84 to 8.21 | 12.3 |
| 8.21 to 9.58 | 10.5 |
| 9.58 to 10.95 | 3.9 |
| 10.95 to 12.32 | 2.2 |
| 12.32 to 13.69 | 1.2 |
| 13.69 to 15.06 | 2.1 |
| 15.06 to 16.43 | 3.7 |
| 16.43 to 17.79 | 0.6 |
| 17.79 to 19.16 | 0.0 |
| 19.16 to 20.53 | 0.0 |
| 20.53 to 21.90 | 1.5 |
| 21.90 to 23.27 | 1.3 |
| 23.27 to 24.64 | 2.9 |
| 24.64 to 26.01 | 1.0 |
| 26.01 to 27.38 | 1.0 |

| Mean free path up to (nm) | Share of the particle conductivity |
| --- | --- |
| 0.12 | 0.5% |
| 0.24 | 4.4% |
| 0.48 | 22.3% |
| 0.96 | 49.0% |
| 1.9 | 64.8% |
| 3.9 | 76.5% |
| 7.7 | 84.6% |
| 15 | 91.9% |
| 31 | 96.7% |

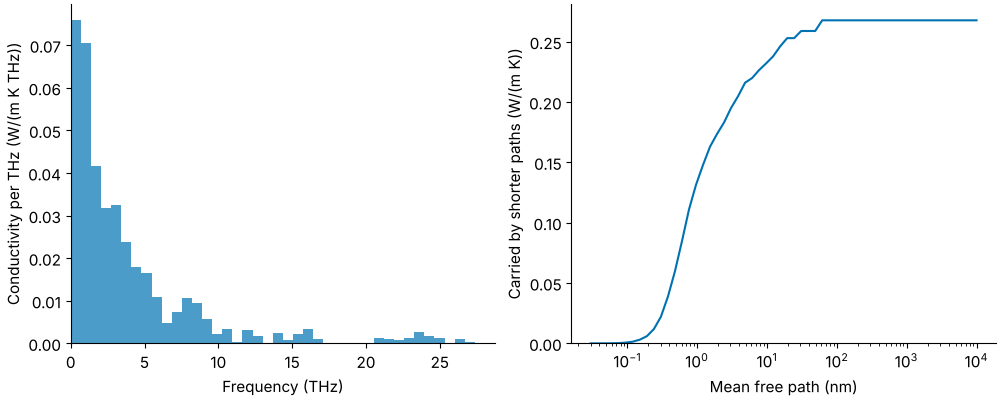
Which phonons of S2 carry the particle part of the conductivity at 300 K, by frequency (left) and accumulated over mean free path (right). Half of it comes from under 2.2 THz, and half from paths shorter than 0.99 nm.

Walls a distance L apart add a rate of about v/L to each mode. This is the mean conductivity with them, taking the terms between branches as unchanged, beside that of an isotopically pure crystal.

| T (K) | Large crystal | L = 10 nm | L = 30 nm | L = 100 nm | L = 1,000 nm | No isotopes |
| --- | --- | --- | --- | --- | --- | --- |
| 100 | 0.847 | 0.573 | 0.684 | 0.767 | 0.834 | 0.851 |
| 300 | 0.634 | 0.582 | 0.607 | 0.623 | 0.632 | 0.635 |
| 600 | 0.617 | 0.600 | 0.609 | 0.614 | 0.617 | 0.618 |

#### Convergence

At 300 K, as means over directions in W/(m K):

| Run | Wave vectors | Range of the constants (Å) | As particles | Between branches | Total |
| --- | --- | --- | --- | --- | --- |
| Main | 180 | 5.48 | 0.268 | 0.366 | 0.634 |
| Coarser mesh | 84 | 5.48 | 0.250 | 0.369 | 0.619 |
| Coarser mesh and shorter range | 84 | 4.50 | 0.477 | 0.335 | 0.812 |

The bar below also uses the test against r²SCAN+rVV10 that was made for the thermal expansion, in which the potential's harmonic forces were 0.97 times DFT's, and its anharmonic ones 0.94 times.

The runs' differences give an error bar on the mean at 300 K. Where the finer mesh gives more, what a mesh misses is taken to go as its spacing. The particle part goes as the harmonic constants to the power 3.5, over the square of the cubic ones, and the coherence roughly as the root of the harmonic ones. Scaling each set to match DFT's forces gives the last two rows.

| Source | Arithmetic | Change (W/(m K)) |
| --- | --- | --- |
| Mesh, carried on to an endless one | (0.634 − 0.619)/(∛(180/84) − 1) | 0.052 |
| Range of the constants | 0.812 − 0.619 | 0.193 |
| The potential against DFT, in the particle part | 0.268 × (0.94²/0.97^3.5 − 1) | −0.005 |
| The potential against DFT, in the coherence | 0.366 × (1/√0.97 − 1) | 0.006 |

The root of the sum of their squares is 0.200 W/(m K).

A finite mesh misses the longest sound waves, and relaxation times treat collisions that keep the crystal momentum as if they resisted the flow. Both tend to make the value too low, and leaving out four-phonon scattering and defects makes it too high.

### The polymorph's values

At 300 K the mean is 0.63 ± 0.20 W/(m K). That bar is the mean's alone, and covers the mesh and the range of the third-order constants, and the potential's difference from DFT. It doesn't cover the harmonic supercell's size, four-phonon scattering, the shift of frequencies with temperature or defects, which may matter more.

At 300 K S2 conducts 0.616, 0.632 and 0.635 W/(m K) along its conventional axes a, b and c. Half of its particle part comes from mean free paths under 0.99 nm, and grains of 30 nm would bring the mean down to 0.607 W/(m K).

In S2 a shorter range for the third-order constants changes the value by 31%, so it isn't converged in that range. This is the lattice's part alone. If it is a metal, as in the DFT that relaxed it, the electrons carry heat too and scatter the phonons, and both are left out. As relaxed in the potential, S2 has only the symmetry P1 within the tolerance used, so tensors' entries that DFT's P-1 forbids, and small differences between its equal sites, shouldn't be trusted. This potential isn't exactly invariant under rotation, so that need not be a real distortion. For O in S2 41% of the rms force isn't harmonic at 600 K, so that element's motion is rough from there. No separate long-range electric term is added to the phonons, so the splitting of longitudinal from transverse optical modes is missing at Γ and rough near it. The values are for a perfect crystal, and assume that the phase survives at each temperature.

The terms between branches here have Lorentzian lines, which overstate the pairs of modes that lie far apart in frequency. A rough test took the modes as damped oscillators instead, with 16 wave vectors, a small supercell and the widths found before. At 300 K it lowers the mean conductivity of S2 by 5%, or 6% in the worst direction. So the values with Lorentzians are probably too high by about that much, which their bars don't cover.

## Powder patterns and thermal motion of polymorph S2

DFT here is VASP in r²SCAN+rVV10.

The potential here is PET-MAD (pet-mad-s v1.6.0), an open one that learned r²SCAN and covers these elements. It has no spin–orbit coupling, and no bar covers that. Po is given a mass of 208.98, and the heat and damage of radioactive decay are left out.

A powder pattern is how a laboratory would recognise the phase. The lines' places follow from the cell by Bragg's law, λ = 2d sin θ, and their strengths from the structure factor F = Σ f·exp(−2π² g·U·g)·exp(2πi g·r), summed over the atoms. Here g is the reciprocal vector of length 1/d, r an atom's place, U its tensor of mean square displacements, and f its scattering strength. For X-rays f starts at the atomic number and falls with sin θ/λ, and for neutrons it's a fixed length, which doesn't grow with the atomic number. Both come from standard tables for neutral, natural atoms. The wavelength is set to λ = 1.5406 Å (copper Kα₁) throughout.

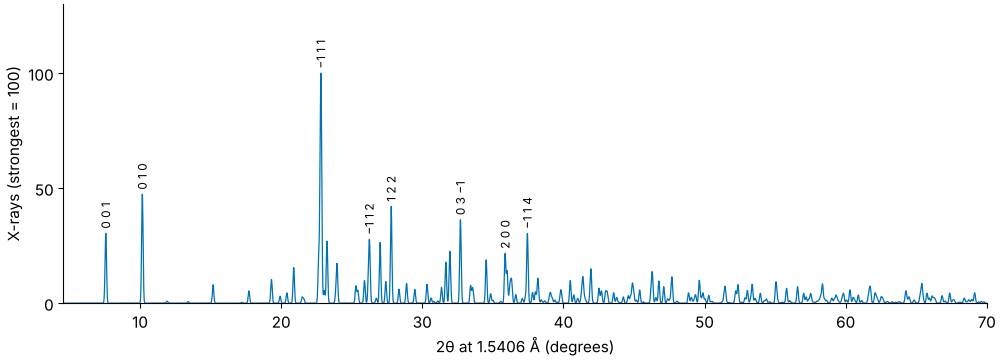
The calculated powder pattern of S2, for X-rays. Lines are given a full width of 0.12°, and some strong peaks are labelled, in the conventional cell of S2, by the reflection that adds the most at their top.

### Polymorph S2

DFT's static cell, in P-1, has a = 5.119, b = 8.767 and c = 11.660 Å, with α = 82.2°, β = 85.8° and γ = 82.2°. The thermal strain comes from PET-MAD's phonons in twelve strained cells. To first order it is the elastic compliance times Σ E·γ/V, where E is a mode's energy with its zero-point part, γ its Grüneisen tensor and V the volume. At 300 K that gives −1.21%, 0.93% and 1.04% along a, b and c. The cell then has a = 5.058, b = 8.849 and c = 11.782 Å, with α = 82.5°, β = 86.3° and γ = 82.1°, which is 0.9% larger in volume. The fractional coordinates are left as DFT's.

#### Thermal motion

An atom of mass m has U = Σ E·e·e*/(m·ω²), averaged over the mesh's wave vectors and summed over the branches, where E is a mode's energy with its zero-point part and e the atom's part of its eigenvector. These come from PET-MAD's harmonic phonons, on a mesh of 14×8×6. A finite mesh misses a little of the longest waves' motion. At 300 K the distinct sites have the following, in Å², with B = 8π²U for the mean.

| Element and Wyckoff letter | x | y | z | Least U | Middle | Greatest | Mean U | B |
| --- | --- | --- | --- | --- | --- | --- | --- | --- |
| O i | 0.2714 | 0.3449 | 0.6755 | 0.0077 | 0.0102 | 0.0267 | 0.0149 | 1.17 |
| O i | 0.7526 | 0.3330 | 0.2697 | 0.0095 | 0.0107 | 0.0241 | 0.0148 | 1.17 |
| O i | 0.6530 | 0.5691 | 0.0925 | 0.0106 | 0.0210 | 0.0429 | 0.0249 | 1.96 |
| O i | 0.9080 | 0.3675 | 0.4879 | 0.0077 | 0.0130 | 0.0402 | 0.0203 | 1.60 |
| O i | 0.7332 | 0.4700 | 0.7122 | 0.0091 | 0.0100 | 0.0406 | 0.0199 | 1.57 |
| O i | 0.7153 | 0.0802 | 0.4508 | 0.0079 | 0.0114 | 0.0291 | 0.0162 | 1.28 |
| O i | 0.8911 | 0.1435 | 0.6860 | 0.0092 | 0.0133 | 0.0296 | 0.0174 | 1.37 |
| O i | 0.2220 | 0.1663 | 0.3433 | 0.0088 | 0.0133 | 0.0497 | 0.0239 | 1.89 |
| O i | 0.5383 | 0.0241 | 0.1747 | 0.0098 | 0.0155 | 0.0402 | 0.0219 | 1.73 |
| Ge i | 0.8991 | 0.2279 | 0.3926 | 0.0068 | 0.0092 | 0.0100 | 0.0087 | 0.68 |
| Ge i | 0.3949 | 0.4739 | 0.7600 | 0.0082 | 0.0086 | 0.0109 | 0.0092 | 0.73 |
| Ge i | 0.9426 | 0.3359 | 0.6385 | 0.0064 | 0.0094 | 0.0124 | 0.0094 | 0.74 |
| Po i | 0.4584 | 0.2444 | 0.0644 | 0.0120 | 0.0153 | 0.0174 | 0.0149 | 1.18 |
| Po i | 0.0072 | 0.1625 | 0.9499 | 0.0118 | 0.0168 | 0.0209 | 0.0165 | 1.30 |
| Po i | 0.4511 | 0.9591 | 0.3453 | 0.0074 | 0.0094 | 0.0099 | 0.0089 | 0.71 |

| T (K) | Mean U of O | Mean U of Ge | Mean U of Po |
| --- | --- | --- | --- |
| 0 | 0.0044 | 0.0015 | 0.0013 |
| 100 | 0.0080 | 0.0034 | 0.0046 |
| 200 | 0.0135 | 0.0062 | 0.0090 |
| 300 | 0.0193 | 0.0091 | 0.0134 |
| 400 | 0.0253 | 0.0120 | 0.0179 |
| 600 | 0.0375 | 0.0179 | 0.0268 |
| 900 | 0.0560 | 0.0268 | 0.0401 |

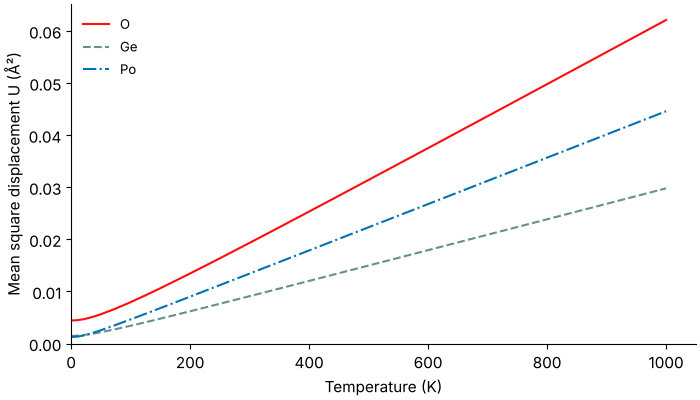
The harmonic mean square displacement along one direction in S2, averaged over directions and over each element's atoms. What remains at 0 K is zero-point motion.

#### The strongest X-ray line, worked through

For −1 1 1, d = 3.8999 Å, so 2θ = 22.78° and sin θ/λ = 0.1282 per Å. Each element's sum is over its atoms in the calculated cell of 30, and holds their phases and thermal factors.

| Element | f (electrons) | Sum, real part | Imaginary part |
| --- | --- | --- | --- |
| O | 6.83 | 4.071 | 0.000 |
| Ge | 28.39 | 2.633 | 0.000 |
| Po | 77.00 | 3.899 | 0.000 |

Adding f times each sum gives |F| = 402.8 electrons. The line's strength is |F|² times the number of equivalent reflections, 2, times the Lorentz and polarisation factor (1 + cos²2θ)/(sin²θ·cos θ) = 48.4.

#### Lines

From 2θ = 3.1° to 70°, 233 distinct reflections reach 1% of the strongest for X-rays. These are the 150 strongest. Reflections that overlap are listed apart.

| h k l | d (Å) | 2θ (°) | Equivalents | X-ray F (electrons) | X-ray strength (strongest = 100) |
| --- | --- | --- | --- | --- | --- |
| 0 0 1 | 11.6683 | 7.57 | 2 | 93.0 | 50.2 |
| 0 1 0 | 8.6982 | 10.16 | 2 | 156.1 | 78.2 |
| 0 0 2 | 5.8342 | 15.17 | 2 | 96.4 | 13.2 |
| 1 0 0 | 5.0035 | 17.71 | 2 | 92.1 | 8.8 |
| 0 1 −2 | 4.5920 | 19.31 | 2 | 137.7 | 16.5 |
| 1 1 1 | 4.4529 | 19.92 | 2 | 78.2 | 5.0 |
| 0 2 0 | 4.3491 | 20.40 | 2 | 97.4 | 7.4 |
| 0 2 1 | 4.2491 | 20.89 | 2 | 185.9 | 25.5 |
| 1 1 −1 | 4.1324 | 21.49 | 2 | 77.8 | 4.2 |
| 1 −1 0 | 4.1110 | 21.60 | 2 | 66.9 | 3.1 |
| 0 2 −1 | 3.9211 | 22.66 | 2 | 223.9 | 31.3 |
| −1 1 1 | 3.8999 | 22.78 | 2 | 402.8 | 100.0 |
| 1 0 2 | 3.8918 | 22.83 | 2 | 150.0 | 13.8 |
| 0 0 3 | 3.8894 | 22.85 | 2 | 366.8 | 82.5 |
| 1 −1 1 | 3.8553 | 23.05 | 2 | 123.0 | 9.1 |
| 1 1 2 | 3.8235 | 23.25 | 2 | 274.2 | 44.5 |
| 0 1 3 | 3.7247 | 23.87 | 2 | 102.2 | 5.8 |
| 0 2 2 | 3.7115 | 23.96 | 2 | 196.9 | 21.5 |
| 1 0 −2 | 3.7108 | 23.96 | 2 | 101.0 | 5.7 |
| 1 2 0 | 3.5181 | 25.29 | 2 | 157.4 | 12.3 |
| 1 2 1 | 3.4994 | 25.43 | 2 | 134.8 | 8.9 |
| 1 1 −2 | 3.4369 | 25.90 | 2 | 185.4 | 16.2 |
| 0 1 −3 | 3.3989 | 26.20 | 2 | 224.6 | 23.2 |
| −1 1 2 | 3.3899 | 26.27 | 2 | 273.6 | 34.2 |
| 1 −1 2 | 3.3319 | 26.73 | 2 | 90.7 | 3.6 |
| 0 2 −2 | 3.2986 | 27.01 | 2 | 317.8 | 43.5 |
| 1 2 −1 | 3.2510 | 27.41 | 2 | 192.7 | 15.5 |
| 1 2 2 | 3.2072 | 27.79 | 2 | 414.0 | 69.5 |
| 1 1 3 | 3.1456 | 28.35 | 2 | 151.5 | 8.9 |
| 1 −2 0 | 3.0886 | 28.88 | 2 | 193.5 | 14.0 |
| −1 2 1 | 3.0289 | 29.47 | 2 | 166.4 | 9.9 |
| 1 −2 1 | 2.9443 | 30.33 | 2 | 200.7 | 13.6 |
| 0 0 4 | 2.9171 | 30.62 | 2 | 105.9 | 3.7 |
| 1 2 −2 | 2.8499 | 31.36 | 2 | 173.5 | 9.4 |
| 1 1 −3 | 2.8234 | 31.67 | 2 | 309.9 | 29.5 |
| 1 −1 3 | 2.7998 | 31.94 | 2 | 266.3 | 21.4 |
| −1 2 2 | 2.7967 | 31.98 | 2 | 237.9 | 17.0 |
| 0 2 −3 | 2.7374 | 32.69 | 2 | 104.1 | 3.1 |
| 0 3 −1 | 2.7365 | 32.70 | 2 | 427.2 | 52.3 |
| 0 3 2 | 2.7333 | 32.74 | 2 | 146.7 | 6.1 |
| 1 3 1 | 2.6791 | 33.42 | 2 | 213.8 | 12.5 |
| 0 1 −4 | 2.6689 | 33.55 | 2 | 174.7 | 8.3 |
| 1 3 0 | 2.6643 | 33.61 | 2 | 125.9 | 4.3 |
| 1 1 4 | 2.5957 | 34.53 | 2 | 349.3 | 31.0 |
| 0 2 4 | 2.5728 | 34.84 | 2 | 154.5 | 5.9 |
| 2 0 0 | 2.5018 | 35.87 | 2 | 387.7 | 35.2 |
| 2 1 0 | 2.4924 | 36.00 | 2 | 306.5 | 21.8 |
| 2 1 1 | 2.4799 | 36.19 | 2 | 195.0 | 8.7 |
| 0 3 3 | 2.4744 | 36.28 | 2 | 197.4 | 8.9 |
| 2 0 1 | 2.4707 | 36.33 | 2 | 183.9 | 7.7 |
| 1 0 −4 | 2.4689 | 36.36 | 2 | 137.9 | 4.3 |
| 1 2 −3 | 2.4520 | 36.62 | 2 | 165.8 | 6.1 |
| 2 0 −1 | 2.4224 | 37.08 | 2 | 125.1 | 3.4 |
| 1 2 4 | 2.4084 | 37.31 | 2 | 139.3 | 4.2 |
| −1 1 4 | 2.3999 | 37.44 | 2 | 474.2 | 47.9 |
| 2 1 −1 | 2.3971 | 37.49 | 2 | 119.2 | 3.0 |
| 1 −3 0 | 2.3774 | 37.81 | 2 | 191.7 | 7.7 |
| −1 3 1 | 2.3657 | 38.00 | 2 | 177.4 | 6.5 |
| 1 3 3 | 2.3551 | 38.18 | 2 | 223.0 | 10.1 |
| 1 −2 3 | 2.3540 | 38.20 | 2 | 180.5 | 6.6 |
| 2 2 1 | 2.3074 | 39.00 | 2 | 131.1 | 3.3 |
| 2 2 0 | 2.3026 | 39.09 | 2 | 181.7 | 6.4 |
| 0 2 −4 | 2.2960 | 39.21 | 2 | 134.7 | 3.5 |
| −1 3 2 | 2.2638 | 39.79 | 2 | 178.4 | 5.9 |
| 2 0 −2 | 2.2602 | 39.85 | 2 | 180.9 | 6.1 |
| 2 2 2 | 2.2265 | 40.48 | 2 | 239.6 | 10.3 |
| 2 1 −2 | 2.2262 | 40.49 | 2 | 182.5 | 6.0 |
| 2 2 −1 | 2.2136 | 40.73 | 2 | 183.0 | 5.9 |
| 0 3 −3 | 2.1991 | 41.01 | 2 | 137.9 | 3.3 |
| −1 2 4 | 2.1841 | 41.30 | 2 | 156.4 | 4.2 |
| 2 1 3 | 2.1825 | 41.33 | 2 | 166.7 | 4.8 |
| 1 1 5 | 2.1798 | 41.39 | 2 | 288.3 | 14.2 |
| 0 4 0 | 2.1746 | 41.49 | 2 | 146.3 | 3.6 |
| 1 0 5 | 2.1551 | 41.89 | 2 | 171.2 | 4.9 |
| 2 0 3 | 2.1518 | 41.95 | 2 | 368.0 | 22.4 |
| 0 4 2 | 2.1246 | 42.52 | 2 | 256.9 | 10.6 |
| 1 3 4 | 2.1185 | 42.64 | 2 | 133.6 | 2.8 |
| 1 4 1 | 2.1156 | 42.70 | 2 | 212.0 | 7.1 |
| −1 3 3 | 2.1023 | 42.99 | 2 | 227.3 | 8.1 |
| 1 4 0 | 2.0971 | 43.10 | 2 | 222.3 | 7.7 |
| 1 2 5 | 2.0760 | 43.56 | 2 | 220.8 | 7.4 |
| 1 4 2 | 2.0666 | 43.77 | 2 | 138.5 | 2.9 |
| −1 1 5 | 2.0456 | 44.24 | 2 | 173.4 | 4.4 |
| 2 3 0 | 2.0300 | 44.60 | 2 | 155.2 | 3.5 |
| 2 1 −3 | 2.0235 | 44.75 | 2 | 182.1 | 4.7 |
| 2 −2 1 | 2.0180 | 44.88 | 2 | 292.5 | 12.2 |
| 1 −1 5 | 2.0137 | 44.98 | 2 | 217.6 | 6.7 |
| 2 3 2 | 1.9961 | 45.40 | 2 | 196.6 | 5.4 |
| 1 1 −5 | 1.9957 | 45.41 | 2 | 173.4 | 4.2 |
| 1 4 3 | 1.9628 | 46.21 | 2 | 237.0 | 7.5 |
| 0 4 −2 | 1.9605 | 46.27 | 2 | 194.5 | 5.0 |
| 2 3 −1 | 1.9591 | 46.31 | 2 | 336.4 | 15.0 |
| 0 1 6 | 1.9494 | 46.55 | 2 | 161.8 | 3.4 |
| 0 3 −4 | 1.9410 | 46.76 | 2 | 349.7 | 15.8 |
| 2 −2 2 | 1.9277 | 47.11 | 2 | 304.8 | 11.8 |
| −1 3 4 | 1.9171 | 47.38 | 2 | 151.0 | 2.9 |
| −1 4 1 | 1.9076 | 47.63 | 2 | 197.2 | 4.8 |
| 1 −4 0 | 1.9054 | 47.69 | 2 | 362.6 | 16.3 |
| 0 2 6 | 1.8624 | 48.86 | 2 | 249.2 | 7.3 |
| 2 0 −4 | 1.8554 | 49.06 | 2 | 170.0 | 3.4 |
| 1 3 −4 | 1.8444 | 49.37 | 2 | 205.3 | 4.8 |
| 1 2 −5 | 1.8356 | 49.63 | 2 | 379.5 | 16.3 |
| −2 2 3 | 1.8312 | 49.75 | 2 | 165.2 | 3.1 |
| 1 4 4 | 1.8267 | 49.88 | 2 | 255.5 | 7.3 |
| 2 1 −4 | 1.8217 | 50.03 | 2 | 167.1 | 3.1 |
| 1 −2 5 | 1.8127 | 50.30 | 2 | 227.0 | 5.7 |
| 1 −3 4 | 1.7767 | 51.39 | 2 | 216.1 | 4.9 |
| −1 4 3 | 1.7746 | 51.45 | 2 | 226.4 | 5.3 |
| 2 −3 1 | 1.7512 | 52.19 | 2 | 242.2 | 5.9 |
| 2 4 2 | 1.7497 | 52.24 | 2 | 190.5 | 3.7 |
| 1 −1 6 | 1.7456 | 52.37 | 2 | 362.2 | 13.1 |
| 1 5 1 | 1.7304 | 52.87 | 2 | 196.9 | 3.8 |
| 1 1 −6 | 1.7253 | 53.04 | 2 | 288.7 | 8.1 |
| 0 3 6 | 1.7152 | 53.37 | 2 | 353.9 | 12.0 |
| 1 5 2 | 1.7093 | 53.57 | 2 | 189.1 | 3.4 |
| 0 4 5 | 1.6980 | 53.96 | 2 | 263.2 | 6.5 |
| 0 0 7 | 1.6669 | 55.05 | 2 | 335.1 | 10.0 |
| 0 5 3 | 1.6659 | 55.08 | 2 | 184.9 | 3.1 |
| −2 3 3 | 1.6461 | 55.80 | 2 | 291.4 | 7.4 |
| 3 1 2 | 1.6455 | 55.83 | 2 | 195.6 | 3.3 |
| 2 4 −2 | 1.6255 | 56.57 | 2 | 226.6 | 4.3 |
| 1 1 7 | 1.6252 | 56.58 | 2 | 230.1 | 4.4 |
| 0 2 7 | 1.6244 | 56.61 | 2 | 187.8 | 3.0 |
| 0 5 −2 | 1.6139 | 57.02 | 2 | 247.3 | 5.0 |
| 3 2 2 | 1.6093 | 57.20 | 2 | 231.7 | 4.4 |
| 1 4 −4 | 1.6010 | 57.52 | 2 | 212.6 | 3.7 |
| −3 1 1 | 1.5799 | 58.36 | 2 | 404.7 | 12.8 |
| −1 5 2 | 1.5637 | 59.02 | 2 | 212.4 | 3.4 |
| −2 2 5 | 1.5567 | 59.32 | 2 | 230.3 | 4.0 |
| 1 −5 1 | 1.5464 | 59.75 | 2 | 209.3 | 3.3 |
| 3 3 1 | 1.5439 | 59.86 | 2 | 229.5 | 3.9 |
| 3 2 −2 | 1.5335 | 60.31 | 2 | 278.8 | 5.7 |
| 0 5 −3 | 1.5202 | 60.89 | 2 | 284.3 | 5.8 |
| 2 4 5 | 1.5041 | 61.61 | 2 | 242.5 | 4.1 |
| 0 4 −5 | 1.5018 | 61.72 | 2 | 242.3 | 4.1 |
| 2 3 6 | 1.5010 | 61.75 | 2 | 222.1 | 3.4 |
| 2 −3 4 | 1.4939 | 62.08 | 2 | 313.5 | 6.7 |
| 3 −1 3 | 1.4920 | 62.17 | 2 | 208.0 | 2.9 |
| 0 5 5 | 1.4846 | 62.51 | 2 | 216.3 | 3.1 |
| 1 6 2 | 1.4482 | 64.27 | 2 | 329.6 | 6.9 |
| 1 6 0 | 1.4438 | 64.49 | 2 | 259.6 | 4.2 |
| 2 5 −2 | 1.4282 | 65.28 | 2 | 298.9 | 5.5 |
| 2 2 7 | 1.4262 | 65.38 | 2 | 303.4 | 5.6 |
| −2 2 6 | 1.4258 | 65.40 | 2 | 302.7 | 5.6 |
| 3 3 4 | 1.4240 | 65.49 | 2 | 214.2 | 2.8 |
| 3 0 −4 | 1.4187 | 65.77 | 2 | 248.5 | 3.7 |
| 3 1 5 | 1.4121 | 66.12 | 2 | 243.8 | 3.5 |
| 3 2 5 | 1.3989 | 66.83 | 2 | 262.3 | 4.0 |
| −3 1 4 | 1.3889 | 67.37 | 2 | 336.1 | 6.5 |
| 2 0 −7 | 1.3574 | 69.15 | 2 | 303.7 | 5.0 |

### Limits

As a test, six supercells were drawn from the harmonic phonons' own distribution of displacements, with zero-point motion. This is the rms force that the harmonic constants miss in them, as a share of the whole, at the first of 100, 300 and 600 K where it passes 40%. A large share need not shift an element's mean frequency much.

| T (K) | All atoms of S2 | O | Ge | Po |
| --- | --- | --- | --- | --- |
| 600 | 39% | 41% | 35% | 40% |

Texture, absorption, anomalous scattering and diffuse scattering are left out. As relaxed in the potential, S2 has only the symmetry P1 within the tolerance used, so tensors' entries that DFT's P-1 forbids, and small differences between its equal sites, shouldn't be trusted. This potential isn't exactly invariant under rotation, so that need not be a real distortion. For O in S2 41% of the rms force isn't harmonic at 600 K, so that element's motion is rough from there. No separate long-range electric term is added to the phonons, so the splitting of longitudinal from transverse optical modes is missing at Γ and rough near it. No neutron scattering length is tabulated for Po in pymatgen, so there is no neutron pattern.

## Local structure and the atoms' vibrations of polymorph S2

The potential here is PET-MAD (pet-mad-s v1.6.0), an open one that learned r²SCAN and covers these elements. It has no spin–orbit coupling, and no bar covers that. Po is given a mass of 208.98, and the heat and damage of radioactive decay are left out.

Total scattering and X-ray absorption fine structure see distances between atoms, blurred by vibration. Neighbours tend to move together, so the blur is less than their separate motions would give. For two atoms joined by the unit vector d, the mean square relative displacement is σ² = d·U₁·d + d·U₂·d − 2⟨(d·u₁)(d·u₂)⟩, where U is an atom's own mean square displacement and the last term is summed over all the phonons with their phases.

### Polymorph S2

The phonons are PET-MAD's, from a supercell of 360 atoms and a mesh of 14×8×6 wave vectors. Distances are those of its static structure, with no thermal expansion.

#### Near contacts

Each row is a set of contacts that symmetry makes equal, in the first shell of its two elements. Two elements are listed if their shortest distance is within 1.25 times the larger of their nearest-neighbour distances. A shell ends at the widest gap in their distances that begins within 1.35 times the shortest. σ² is in Å². The last column is the share of the two atoms' separate motion at 300 K that their moving together removes.

| Pair | Length (Å) | In the primitive cell | σ² at 20 K | σ² at 100 K | σ² at 200 K | σ² at 300 K | σ² at 450 K | σ² at 600 K | Correlation |
| --- | --- | --- | --- | --- | --- | --- | --- | --- | --- |
| Ge–O | 1.706 | 1 | 0.0016 | 0.0016 | 0.0017 | 0.0018 | 0.0020 | 0.0023 | 92% |
| Ge–O | 1.707 | 1 | 0.0016 | 0.0017 | 0.0017 | 0.0018 | 0.0020 | 0.0023 | 92% |
| Ge–O | 1.740 | 1 | 0.0018 | 0.0018 | 0.0018 | 0.0020 | 0.0023 | 0.0027 | 88% |
| Ge–O | 1.741 | 1 | 0.0018 | 0.0018 | 0.0018 | 0.0020 | 0.0023 | 0.0027 | 88% |
| Ge–O | 1.744 | 1 | 0.0017 | 0.0017 | 0.0018 | 0.0019 | 0.0022 | 0.0027 | 90% |
| Ge–O | 1.744 | 1 | 0.0018 | 0.0018 | 0.0018 | 0.0020 | 0.0023 | 0.0027 | 90% |
| Ge–O | 1.744 | 1 | 0.0017 | 0.0017 | 0.0018 | 0.0019 | 0.0022 | 0.0026 | 90% |
| Ge–O | 1.745 | 1 | 0.0018 | 0.0018 | 0.0018 | 0.0020 | 0.0023 | 0.0027 | 90% |
| Ge–O | 1.747 | 1 | 0.0017 | 0.0018 | 0.0018 | 0.0020 | 0.0023 | 0.0027 | 90% |
| Ge–O | 1.747 | 1 | 0.0017 | 0.0018 | 0.0018 | 0.0019 | 0.0023 | 0.0027 | 91% |
| Ge–O | 1.750 | 1 | 0.0017 | 0.0018 | 0.0018 | 0.0020 | 0.0023 | 0.0027 | 90% |
| Ge–O | 1.751 | 1 | 0.0017 | 0.0018 | 0.0018 | 0.0020 | 0.0023 | 0.0027 | 90% |
| Ge–O | 1.753 | 1 | 0.0018 | 0.0018 | 0.0019 | 0.0020 | 0.0024 | 0.0028 | 89% |
| Ge–O | 1.753 | 1 | 0.0018 | 0.0018 | 0.0019 | 0.0020 | 0.0024 | 0.0028 | 89% |
| Ge–O | 1.756 | 1 | 0.0019 | 0.0019 | 0.0019 | 0.0021 | 0.0025 | 0.0029 | 91% |
| Ge–O | 1.757 | 1 | 0.0019 | 0.0019 | 0.0019 | 0.0021 | 0.0025 | 0.0029 | 91% |
| Ge–O | 1.760 | 1 | 0.0018 | 0.0018 | 0.0019 | 0.0020 | 0.0024 | 0.0028 | 87% |
| Ge–O | 1.760 | 1 | 0.0018 | 0.0018 | 0.0019 | 0.0020 | 0.0024 | 0.0028 | 87% |
| Ge–O | 1.766 | 1 | 0.0018 | 0.0018 | 0.0019 | 0.0020 | 0.0024 | 0.0029 | 89% |
| Ge–O | 1.767 | 1 | 0.0018 | 0.0018 | 0.0019 | 0.0021 | 0.0024 | 0.0029 | 89% |
| Ge–O | 1.772 | 1 | 0.0019 | 0.0019 | 0.0020 | 0.0021 | 0.0025 | 0.0030 | 86% |
| Ge–O | 1.772 | 1 | 0.0019 | 0.0019 | 0.0020 | 0.0021 | 0.0025 | 0.0030 | 86% |
| Ge–O | 1.792 | 1 | 0.0020 | 0.0020 | 0.0021 | 0.0023 | 0.0028 | 0.0034 | 87% |
| Ge–O | 1.792 | 1 | 0.0020 | 0.0020 | 0.0021 | 0.0023 | 0.0028 | 0.0034 | 87% |
| Po–O | 2.048 | 1 | 0.0019 | 0.0020 | 0.0022 | 0.0025 | 0.0031 | 0.0039 | 86% |
| Po–O | 2.049 | 1 | 0.0019 | 0.0020 | 0.0022 | 0.0025 | 0.0031 | 0.0039 | 86% |
| Po–O | 2.091 | 1 | 0.0024 | 0.0026 | 0.0030 | 0.0036 | 0.0048 | 0.0060 | 81% |
| Po–O | 2.101 | 1 | 0.0025 | 0.0027 | 0.0031 | 0.0038 | 0.0050 | 0.0063 | 81% |
| Po–O | 2.177 | 1 | 0.0027 | 0.0029 | 0.0035 | 0.0044 | 0.0060 | 0.0076 | 77% |
| Po–O | 2.177 | 1 | 0.0026 | 0.0029 | 0.0035 | 0.0044 | 0.0059 | 0.0076 | 77% |
| Po–O | 2.213 | 1 | 0.0031 | 0.0036 | 0.0047 | 0.0061 | 0.0084 | 0.0109 | 79% |
| Po–O | 2.222 | 1 | 0.0031 | 0.0037 | 0.0048 | 0.0063 | 0.0088 | 0.0114 | 78% |
| Po–O | 2.297 | 1 | 0.0029 | 0.0038 | 0.0054 | 0.0073 | 0.0104 | 0.0135 | 73% |
| Po–O | 2.308 | 1 | 0.0029 | 0.0038 | 0.0055 | 0.0074 | 0.0105 | 0.0137 | 73% |
| Po–O | 2.348 | 1 | 0.0035 | 0.0043 | 0.0060 | 0.0080 | 0.0113 | 0.0148 | 55% |
| Po–O | 2.353 | 1 | 0.0036 | 0.0043 | 0.0061 | 0.0083 | 0.0117 | 0.0153 | 54% |
| Po–O | 2.428 | 1 | 0.0037 | 0.0047 | 0.0069 | 0.0095 | 0.0135 | 0.0177 | 54% |
| Po–O | 2.439 | 1 | 0.0037 | 0.0048 | 0.0070 | 0.0096 | 0.0138 | 0.0180 | 54% |

Where a shell is narrow, a measurement sees its thermal σ² and the static variance of its lengths added together. By kind, and split at any gap of over 0.2 Å, these are:

| Pair | Contacts in the primitive cell | Mean length (Å) | Static variance (Å²) | Thermal σ² at 20 K (Å²) | At 300 K | Range of lengths (Å) | Range of σ² at 300 K |
| --- | --- | --- | --- | --- | --- | --- | --- |
| Ge–O | 24 | 1.753 | 0.0004 | 0.0018 | 0.0020 | 1.706 to 1.792 | 0.0018 to 0.0023 |
| Po–O | 14 | 2.232 | 0.0164 | 0.0029 | 0.0060 | 2.048 to 2.439 | 0.0025 to 0.0096 |

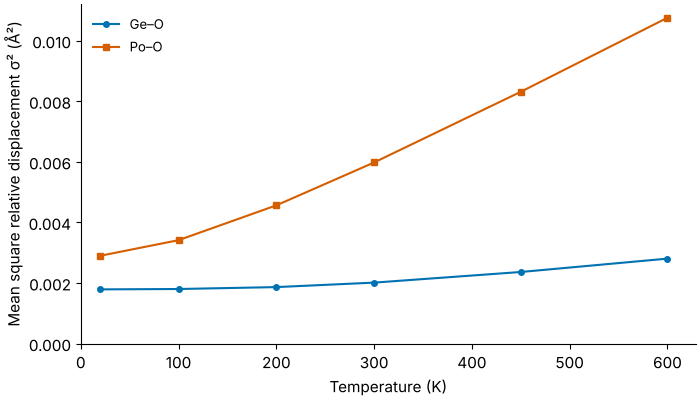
The mean σ² of each kind of near contact in S2. A stiff bond has a small value that rises slowly.

#### Pair distribution

Every pair within 13.5 Å adds a Gaussian of variance σ² at its distance. With ρᵢⱼ(r) the pairs of two elements per Å and per atom, each counted from both of its atoms, ρ the atoms per Å³ and w an element's weight, G(r) = Σ wᵢ·wⱼ·ρᵢⱼ(r)/(⟨w⟩²·r) − 4πr·ρ. Here ρ = 1/16.713. For X-rays w is taken as the atomic number. At 300 K, in 1/Å²:

| r (Å) | X-rays |
| --- | --- |
| 1.20 | −0.90 |
| 1.30 | −0.98 |
| 1.40 | −1.05 |
| 1.50 | −1.13 |
| 1.60 | −1.18 |
| 1.70 | 0.13 |
| 1.80 | 0.12 |
| 1.90 | −1.39 |
| 2.00 | −1.09 |
| 2.10 | −0.69 |
| 2.20 | −0.83 |
| 2.30 | −1.03 |
| 2.40 | −1.29 |
| 2.50 | −1.60 |
| 2.60 | −1.74 |
| 2.70 | −1.62 |
| 2.80 | −1.12 |
| 2.90 | 0.69 |
| 3.00 | 2.03 |
| 3.10 | 1.94 |
| 3.20 | 0.20 |
| 3.30 | −1.53 |
| 3.40 | −1.33 |
| 3.50 | 0.34 |
| 3.60 | 0.56 |
| 3.70 | 0.61 |
| 3.80 | 1.63 |
| 3.90 | 1.80 |
| 4.00 | 0.89 |
| 4.10 | 0.82 |
| 4.20 | 0.44 |
| 4.30 | 0.17 |
| 4.40 | 0.29 |
| 4.50 | 0.14 |
| 4.60 | −0.05 |
| 4.70 | 0.19 |
| 4.80 | 0.74 |
| 4.90 | 0.84 |
| 5.00 | 0.08 |
| 5.10 | −0.48 |
| 5.20 | −0.07 |
| 5.30 | 0.84 |
| 5.40 | 1.08 |
| 5.50 | 0.45 |
| 5.60 | −0.45 |
| 5.70 | −1.11 |
| 5.80 | −1.41 |
| 5.90 | −1.26 |
| 6.00 | −0.93 |
| 6.10 | −0.59 |
| 6.20 | 0.10 |
| 6.30 | 0.74 |
| 6.40 | 0.55 |
| 6.50 | −0.11 |
| 6.60 | −0.67 |
| 6.70 | −1.09 |
| 6.80 | −1.31 |
| 6.90 | −1.24 |
| 7.00 | −1.05 |
| 7.10 | −0.96 |
| 7.20 | −0.68 |
| 7.30 | 0.25 |
| 7.40 | 0.94 |
| 7.50 | 0.80 |
| 7.60 | 0.51 |
| 7.70 | 0.27 |
| 7.80 | 0.18 |
| 7.90 | 0.33 |
| 8.00 | 0.46 |

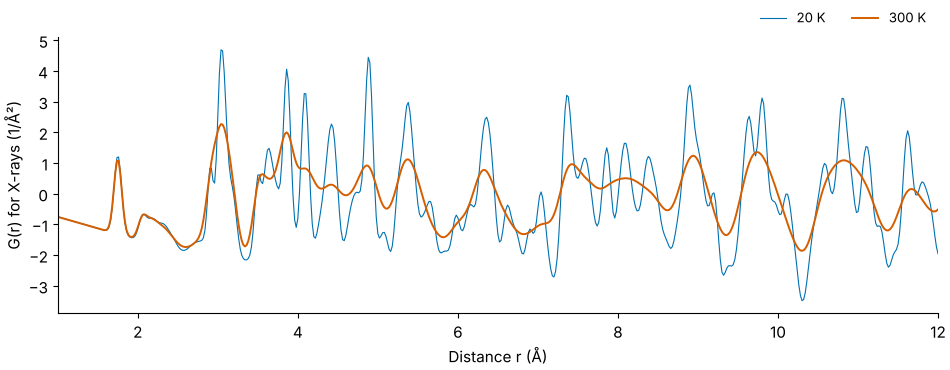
The reduced pair distribution function of S2 at 20 and 300 K, weighted for X-rays. The peaks' widths come from harmonic vibration alone, with no instrument's blur.

#### Kinetic energies and isotopes

An atom's kinetic energy K is half of its share of every mode's energy, and its mean force constant is its mass times its mean square angular frequency. K exceeds the classical 3kT/2 by an amount that, when hot, goes as the force constant over the mass, so among one element's sites the stiffest draws the heavy isotopes most. Modes too soft to count elsewhere are given their classical energy here. For a nominal isotope one unit heavier than the element's mean mass m, whether or not it has one, ln β = (K/kT − 3/2)/(m + 1), to first order in the mass. For the first site below at 300 K that is (56.455/25.852 − 1.5)/(16.00 + 1) = 40.23×10⁻³. Between two phases at equilibrium the difference of their 1000 ln β is the vibrational part of the fractionation, per thousand. In the heaviest elements the nucleus's size matters more.

| Element | Atoms | Nearest neighbour (Å) | K at 20 K (meV) | K at 300 K | K at 600 K | Force constant (N/m) | 1000 ln β at 300 K | At 600 K |
| --- | --- | --- | --- | --- | --- | --- | --- | --- |
| O | 1 | 1.772 | 42.992 | 56.455 | 87.462 | 263 | 40.23 | 11.27 |
| O | 1 | 1.751 | 43.800 | 57.743 | 88.420 | 292 | 43.16 | 12.36 |
| O | 1 | 1.707 | 35.380 | 52.741 | 85.450 | 211 | 31.77 | 8.98 |
| O | 1 | 1.747 | 43.859 | 57.885 | 88.446 | 292 | 43.48 | 12.39 |
| O | 1 | 1.744 | 43.975 | 57.896 | 88.436 | 291 | 43.50 | 12.38 |
| O | 1 | 1.741 | 37.749 | 52.975 | 85.411 | 207 | 32.31 | 8.94 |
| O | 1 | 1.756 | 37.555 | 52.795 | 85.272 | 203 | 31.90 | 8.78 |
| O | 1 | 1.706 | 35.469 | 52.824 | 85.505 | 212 | 31.96 | 9.04 |
| O | 1 | 1.745 | 40.010 | 55.285 | 86.883 | 249 | 37.56 | 10.61 |
| O | 1 | 1.740 | 37.785 | 53.016 | 85.438 | 208 | 32.40 | 8.97 |
| O | 1 | 1.757 | 37.671 | 52.844 | 85.298 | 204 | 32.01 | 8.81 |
| O | 1 | 2.091 | 30.668 | 47.998 | 82.445 | 127 | 20.98 | 5.56 |
| O | 1 | 1.747 | 43.838 | 57.908 | 88.465 | 292 | 43.53 | 12.41 |
| O | 1 | 1.744 | 40.100 | 55.319 | 86.902 | 249 | 37.64 | 10.63 |
| O | 1 | 1.772 | 43.050 | 56.475 | 87.471 | 263 | 40.27 | 11.28 |
| O | 1 | 1.750 | 43.845 | 57.772 | 88.437 | 292 | 43.22 | 12.38 |
| O | 1 | 2.101 | 30.656 | 47.947 | 82.413 | 126 | 20.86 | 5.53 |
| O | 1 | 1.744 | 44.004 | 57.900 | 88.438 | 291 | 43.51 | 12.38 |
| Ge | 1 | 1.741 | 27.400 | 47.397 | 82.257 | 561 | 4.53 | 1.23 |
| Ge | 1 | 1.706 | 26.831 | 47.231 | 82.173 | 551 | 4.44 | 1.21 |
| Ge | 1 | 1.744 | 26.758 | 47.265 | 82.186 | 552 | 4.46 | 1.22 |
| Ge | 1 | 1.744 | 26.774 | 47.275 | 82.193 | 553 | 4.46 | 1.22 |
| Ge | 1 | 1.740 | 27.415 | 47.405 | 82.262 | 561 | 4.53 | 1.24 |
| Ge | 1 | 1.707 | 26.777 | 47.201 | 82.155 | 549 | 4.43 | 1.21 |
| Po | 1 | 2.222 | 8.373 | 39.576 | 77.960 | 134 | not calculated | not calculated |
| Po | 1 | 2.688 | 7.779 | 39.416 | 77.877 | 107 | not calculated | not calculated |
| Po | 1 | 2.048 | 11.767 | 40.585 | 78.493 | 315 | not calculated | not calculated |
| Po | 1 | 2.049 | 11.747 | 40.564 | 78.481 | 311 | not calculated | not calculated |
| Po | 1 | 2.703 | 7.768 | 39.415 | 77.876 | 106 | not calculated | not calculated |
| Po | 1 | 2.213 | 8.413 | 39.583 | 77.964 | 136 | not calculated | not calculated |

### Limits

As a test, six supercells were drawn from the harmonic phonons' own distribution of displacements, with zero-point motion. This is the rms force that the harmonic constants miss in them, as a share of the whole, at the first of 100, 300 and 600 K where it passes 40%. A large share need not shift an element's mean frequency much.

| T (K) | All atoms of S2 | O | Ge | Po |
| --- | --- | --- | --- | --- |
| 600 | 39% | 41% | 35% | 40% |

The motion is harmonic, so the peaks are symmetric. These values have no error bar of their own. As relaxed in the potential, S2 has only the symmetry P1 within the tolerance used, so tensors' entries that DFT's P-1 forbids, and small differences between its equal sites, shouldn't be trusted. This potential isn't exactly invariant under rotation, so that need not be a real distortion. For O in S2 41% of the rms force isn't harmonic at 600 K, so that element's motion is rough from there. No separate long-range electric term is added to the phonons, so the splitting of longitudinal from transverse optical modes is missing at Γ and rough near it. No neutron scattering length is tabulated for Po in pymatgen, so no G(r) is given for neutrons.
